# Simulated properties of Mg2SbP3O12, polymorph S4

The nominal charges in Mg2SbP3O12 are Mg +2, Sb +5, P +5 and O -2. A structure search gave the polymorphs and their orderings their names. “The learned potential” is the interatomic potential of that search. Our DFT code, like VASP, is a plane-wave DFT code. These logs supplement a report on the compound, whose other calculations supply the inputs that aren't derived here.

S4, an ordered state, as relaxed in r²SCAN+rVV10 with no U, in fractional coordinates:
P1; a 4.900, b 8.387, c 12.488, α 103.0, β 101.2, γ 90.0
Mg 0.027 0.596 0.595
Mg 0.160 0.960 0.594
Mg 0.559 0.029 0.392
Mg 0.427 0.393 0.392
Sb 0.544 0.496 0.994
Sb 0.038 0.995 0.992
P 0.018 0.228 0.442
P 0.610 0.875 0.135
P 0.974 0.610 0.850
P 0.569 0.762 0.545
P 0.114 0.381 0.136
P 0.467 0.116 0.850
O 0.293 0.880 0.088
O 0.229 0.157 0.371
O 0.785 0.109 0.894
O 0.736 0.252 0.371
O 0.766 0.001 0.090
O 0.820 0.488 0.898
O 0.159 0.394 0.510
O 0.915 0.557 0.726
O 0.712 0.705 0.086
O 0.666 0.906 0.258
O 0.876 0.785 0.893
O 0.945 0.106 0.510
O 0.795 0.384 0.093
O 0.642 0.596 0.477
O 0.292 0.611 0.897
O 0.357 0.738 0.615
O 0.263 0.502 0.086
O 0.313 0.991 0.895
O 0.429 0.883 0.477
O 0.400 0.087 0.726
O 0.204 0.204 0.090
O 0.186 0.431 0.260
O 0.374 0.288 0.902
O 0.850 0.833 0.616
Mg has 5 O at 1.92–2.16 Å; Sb has 6 O at 1.95–1.97 Å; P has 4 O at 1.48–1.56 Å.
By those neighbours, the Mg polyhedra share corners and edges with one another and form sheets; no two Sb share an anion; no two P share an anion. All the bonds between cations and anions together form a three-dimensional network.

A calculation below may use another cell or other axes, or relax the structure again.

## Charges and bonding of Mg2SbP3O12 in polymorph S4

It is one ordered structure, in space group P1.

Bader's analysis divides space at the surfaces across which the electron density has no gradient, so that each nucleus has a basin. The basins were found in the density of all electrons, rebuilt from the projector-augmented waves, with the weights of Yu and Trinkle in critic2. The smooth valence density was then added up in them, since a grid can't resolve the cusps at the nuclei.

The cell has 36 atoms, and these vectors in Å, which fix the axes x, y and z and all fractional coordinates: a₁ = (4.9002, 0.0001, 0.0014); a₂ = (-0.0055, 8.3867, -0.0030); a₃ = (-2.4307, -2.7971, 11.9253). The density is that of r²SCAN+rVV10 in VASP at 600 eV, on a 4×2×2 mesh of k-points, and is tabulated on a grid of 90×144×216 points.

```
       N       E                     dE             d eps       ncg     rms          rms(c)
DAV:   1    -0.346366342591E+03   -0.34637E+03   -0.79608E+00  6568   0.189E+01    0.414E+00
DAV:   2    -0.346200771024E+03    0.16557E+00   -0.13116E+00  6464   0.941E+00    0.245E+00
DAV:   3    -0.346191748343E+03    0.90227E-02   -0.27352E-01  6672   0.355E+00    0.144E+00
DAV:   4    -0.346190842686E+03    0.90566E-03   -0.35759E-02  6488   0.161E+00    0.676E-01
DAV:   5    -0.346190050786E+03    0.79190E-03   -0.57970E-03  6456   0.705E-01    0.148E-01
DAV:   6    -0.346189769741E+03    0.28105E-03   -0.18080E-03  6136   0.355E-01    0.112E-01
DAV:   7    -0.346189589826E+03    0.17991E-03   -0.26603E-04  6448   0.153E-01    0.350E-02
DAV:   8    -0.346189443358E+03    0.14647E-03   -0.18579E-04  4384   0.232E-01    0.308E-02
DAV:   9    -0.346189419979E+03    0.23379E-04   -0.26049E-04  5864   0.920E-02    0.439E-02
DAV:  10    -0.346189428904E+03   -0.89243E-05   -0.42082E-05  3816   0.513E-02
   1 F= -.34618943E+03 E0= -.34618943E+03  d E =-.103470E-10
```

This is critic2's table, with the atoms in order of atomic number. Volumes are in bohr³, each of 0.14818 Å³. The last column has the valence electrons in each basin, and the columns cp, ncp and mult, which label the sites, aren't used. Nor are Pop and Lap, the sums of the whole density and its Laplacian, which the cusps spoil.

```
* Integrated atomic properties
# Integrable properties 1 to 4
# Id   cp   ncp   Name  Z   mult     Volume            Pop             Lap          electrons
  1    1    1      O    8   --   1.04479746E+02  9.44807400E+00  4.35215096E-01  7.43752241E+00
  2    2    2      O    8   --   1.19902649E+02  9.59097895E+00 -7.28706682E-03  7.57396426E+00
  3    3    3      O    8   --   1.06587752E+02  9.43354338E+00  1.16493374E-01  7.43489724E+00
  4    4    4      O    8   --   1.21207179E+02  9.61530757E+00 -8.06116781E-02  7.57411789E+00
  5    5    5      O    8   --   1.04133672E+02  9.44490005E+00 -8.90166492E-02  7.43520894E+00
  6    6    6      O    8   --   1.07991354E+02  9.45721313E+00 -2.50806061E-01  7.44259841E+00
  7    7    7      O    8   --   1.39640126E+02  9.60018115E+00  3.20110028E-02  7.57340185E+00
  8    8    8      O    8   --   1.56161011E+02  9.54216314E+00 -5.66481213E-01  7.52029003E+00
  9    9    9      O    8   --   1.04927887E+02  9.42323795E+00 -3.65152736E-01  7.43209354E+00
  10   10   10     O    8   --   1.56509229E+02  9.54152608E+00 -1.62620559E-02  7.51693444E+00
  11   11   11     O    8   --   1.02222555E+02  9.52454852E+00 -1.18701234E-01  7.42759665E+00
  12   12   12     O    8   --   1.41271742E+02  9.65260678E+00 -6.24311098E-02  7.57993502E+00
  13   13   13     O    8   --   1.08263574E+02  9.44133265E+00 -2.00893969E-01  7.43932258E+00
  14   14   14     O    8   --   1.39804450E+02  9.63421197E+00  1.13225806E-02  7.57471192E+00
  15   15   15     O    8   --   1.05328436E+02  9.46788824E+00 -2.26265246E-01  7.44286289E+00
  16   16   16     O    8   --   1.21964776E+02  9.61664758E+00 -9.85170328E-02  7.57710109E+00
  17   17   17     O    8   --   1.06085274E+02  9.43883508E+00  3.56147112E-01  7.44568138E+00
  18   18   18     O    8   --   1.03184757E+02  9.43541422E+00 -3.48811809E-01  7.44126256E+00
  19   19   19     O    8   --   1.42209161E+02  9.62193812E+00  1.41090252E-01  7.57925775E+00
  20   20   20     O    8   --   1.56381943E+02  9.54486777E+00 -3.16027328E-01  7.51731509E+00
  21   21   21     O    8   --   1.02017218E+02  9.41612587E+00 -1.02083448E-01  7.43132112E+00
  22   22   22     O    8   --   1.56136407E+02  9.56126145E+00 -3.47852758E-01  7.52094315E+00
  23   23   23     O    8   --   1.03240360E+02  9.42845266E+00 -1.54615037E-01  7.43417227E+00
  24   24   24     O    8   --   1.19027941E+02  9.61207951E+00  3.62090319E-02  7.57114884E+00
  25   25   25     Mg   12  --   3.51051296E+01  1.01522689E+01  2.86740922E-01  2.99832763E-01
  26   26   26     Mg   12  --   3.50931613E+01  1.01469051E+01  8.59780647E-02  2.99603040E-01
  27   27   27     Mg   12  --   3.52500014E+01  1.01580314E+01  2.60543115E-01  3.00185378E-01
  28   28   28     Mg   12  --   3.48741576E+01  1.01296063E+01  5.67028369E-02  2.99173957E-01
  29   29   29     P    15  --   2.04842121E+01  1.10245873E+01  1.42353214E-01  1.24722388E+00
  30   30   30     P    15  --   2.04808079E+01  1.21812674E+01 -4.27719776E-01  1.21516323E+00
  31   31   31     P    15  --   2.04303688E+01  1.10676578E+01  7.01861890E-01  1.21480139E+00
  32   32   32     P    15  --   2.04724343E+01  1.10944791E+01 -1.48465194E-01  1.24692186E+00
  33   33   33     P    15  --   2.03997273E+01  1.10742687E+01  4.37899209E-01  1.21305943E+00
  34   34   34     P    15  --   2.04128680E+01  1.11840203E+01  3.31523460E-01  1.21353523E+00
  35   35   35     Sb   51  --   5.71553027E+01  4.60916467E+01 -8.66559569E-03  1.17538824E+01
  36   36   36     Sb   51  --   5.83364648E+01  4.62585412E+01  5.04575837E-01  1.17729573E+01
------------------------------------------------------------------------------------------------
  Sum                            3.30717383E+03  4.29056616E+02 -2.93538527E-11  2.12000001E+02
```

critic2 took 7.5 s, reading the grids included, with 16 threads (Intel(R) Xeon(R) Processor).

The basins hold 212.000 of the cell's 212 valence electrons, and fill 490.07 of its 490.07 Å³. An atom's charge is the valence count that the calculation gives it, less the electrons N in its basin. Its radius is that of a sphere of the basin's volume.

| Site | Atoms | Fractional position | Valence | N | Charge (e) | Volume (Å³) | Radius (Å) |
| --- | --- | --- | --- | --- | --- | --- | --- |
| Mg1 | 1 | 0.027 0.596 0.595 | 2 | 0.300 | +1.700 | 5.20 | 1.07 |
| Mg2 | 1 | 0.160 0.960 0.594 | 2 | 0.300 | +1.700 | 5.20 | 1.07 |
| Mg3 | 1 | 0.559 0.029 0.392 | 2 | 0.300 | +1.700 | 5.22 | 1.08 |
| Mg4 | 1 | 0.426 0.393 0.392 | 2 | 0.299 | +1.701 | 5.17 | 1.07 |
| Sb1 | 1 | 0.544 0.496 0.994 | 15 | 11.754 | +3.246 | 8.47 | 1.26 |
| Sb2 | 1 | 0.038 0.995 0.992 | 15 | 11.773 | +3.227 | 8.64 | 1.27 |
| P1 | 1 | 0.018 0.228 0.442 | 5 | 1.247 | +3.753 | 3.04 | 0.90 |
| P2 | 1 | 0.610 0.875 0.135 | 5 | 1.215 | +3.785 | 3.03 | 0.90 |
| P3 | 1 | 0.974 0.610 0.850 | 5 | 1.215 | +3.785 | 3.03 | 0.90 |
| P4 | 1 | 0.569 0.762 0.545 | 5 | 1.247 | +3.753 | 3.03 | 0.90 |
| P5 | 1 | 0.114 0.381 0.136 | 5 | 1.213 | +3.787 | 3.02 | 0.90 |
| P6 | 1 | 0.467 0.116 0.850 | 5 | 1.214 | +3.787 | 3.02 | 0.90 |
| O1 | 1 | 0.293 0.880 0.088 | 6 | 7.438 | -1.438 | 15.48 | 1.55 |
| O2 | 1 | 0.229 0.157 0.371 | 6 | 7.574 | -1.574 | 17.77 | 1.62 |
| O3 | 1 | 0.785 0.109 0.894 | 6 | 7.435 | -1.435 | 15.79 | 1.56 |
| O4 | 1 | 0.736 0.252 0.371 | 6 | 7.574 | -1.574 | 17.96 | 1.62 |
| O5 | 1 | 0.766 0.001 0.090 | 6 | 7.435 | -1.435 | 15.43 | 1.54 |
| O6 | 1 | 0.820 0.488 0.898 | 6 | 7.443 | -1.443 | 16.00 | 1.56 |
| O7 | 1 | 0.159 0.394 0.510 | 6 | 7.573 | -1.573 | 20.69 | 1.70 |
| O8 | 1 | 0.915 0.557 0.726 | 6 | 7.520 | -1.520 | 23.14 | 1.77 |
| O9 | 1 | 0.712 0.705 0.086 | 6 | 7.432 | -1.432 | 15.55 | 1.55 |
| O10 | 1 | 0.666 0.906 0.258 | 6 | 7.517 | -1.517 | 23.19 | 1.77 |
| O11 | 1 | 0.876 0.785 0.893 | 6 | 7.428 | -1.428 | 15.15 | 1.53 |
| O12 | 1 | 0.945 0.106 0.510 | 6 | 7.580 | -1.580 | 20.93 | 1.71 |
| O13 | 1 | 0.795 0.384 0.093 | 6 | 7.439 | -1.439 | 16.04 | 1.56 |
| O14 | 1 | 0.642 0.596 0.477 | 6 | 7.575 | -1.575 | 20.72 | 1.70 |
| O15 | 1 | 0.292 0.611 0.897 | 6 | 7.443 | -1.443 | 15.61 | 1.55 |
| O16 | 1 | 0.357 0.738 0.615 | 6 | 7.577 | -1.577 | 18.07 | 1.63 |
| O17 | 1 | 0.263 0.502 0.086 | 6 | 7.446 | -1.446 | 15.72 | 1.55 |
| O18 | 1 | 0.313 0.991 0.895 | 6 | 7.441 | -1.441 | 15.29 | 1.54 |
| O19 | 1 | 0.429 0.883 0.477 | 6 | 7.579 | -1.579 | 21.07 | 1.71 |
| O20 | 1 | 0.400 0.087 0.726 | 6 | 7.517 | -1.517 | 23.17 | 1.77 |
| O21 | 1 | 0.204 0.204 0.090 | 6 | 7.431 | -1.431 | 15.12 | 1.53 |
| O22 | 1 | 0.186 0.431 0.260 | 6 | 7.521 | -1.521 | 23.14 | 1.77 |
| O23 | 1 | 0.374 0.288 0.902 | 6 | 7.434 | -1.434 | 15.30 | 1.54 |
| O24 | 1 | 0.850 0.833 0.616 | 6 | 7.571 | -1.571 | 17.64 | 1.61 |

For an error bar the charges were found again in r²SCAN with lighter settings: 500 eV, a 2×1×1 mesh, a grid of 72×120×180 points and no rVV10.

```
* Integrated atomic properties
# Integrable properties 1 to 4
# Id   cp   ncp   Name  Z   mult     Volume            Pop             Lap          electrons
  1    1    1      O    8   --   1.04096797E+02  9.44699313E+00 -8.21110072E-01  7.43406706E+00
  2    2    2      O    8   --   1.19647136E+02  9.57896007E+00  1.49850515E-01  7.56935536E+00
  3    3    3      O    8   --   1.06077544E+02  9.44974231E+00 -4.17389144E-01  7.43147687E+00
  4    4    4      O    8   --   1.20618349E+02  9.66697113E+00 -1.39201187E-01  7.56855806E+00
  5    5    5      O    8   --   1.03874506E+02  9.52888148E+00  3.61036632E-01  7.43242004E+00
  6    6    6      O    8   --   1.07500413E+02  9.43190055E+00  3.79043697E-02  7.43852912E+00
  7    7    7      O    8   --   1.39314665E+02  9.57112163E+00 -1.27674475E-01  7.56991301E+00
  8    8    8      O    8   --   1.56323878E+02  9.58546793E+00 -1.53384404E+00  7.51428749E+00
  9    9    9      O    8   --   1.04719095E+02  9.39545065E+00 -1.56905233E-01  7.42998987E+00
  10   10   10     O    8   --   1.57197695E+02  9.52764797E+00 -1.54045796E+00  7.51167149E+00
  11   11   11     O    8   --   1.02269528E+02  9.48238900E+00 -4.84232287E-02  7.42585877E+00
  12   12   12     O    8   --   1.41342033E+02  9.62587547E+00 -1.13973496E-01  7.57719188E+00
  13   13   13     O    8   --   1.07942176E+02  9.45658607E+00 -3.05366037E-01  7.43662373E+00
  14   14   14     O    8   --   1.39142534E+02  9.57185188E+00 -1.16478029E-01  7.57140222E+00
  15   15   15     O    8   --   1.05175881E+02  9.43015781E+00 -7.75363213E-01  7.44007127E+00
  16   16   16     O    8   --   1.21356369E+02  9.57521298E+00 -2.41197301E-01  7.57203621E+00
  17   17   17     O    8   --   1.05939139E+02  9.43717084E+00  1.01042490E+00  7.44249490E+00
  18   18   18     O    8   --   1.02945660E+02  9.44315202E+00  1.17722791E-01  7.43748589E+00
  19   19   19     O    8   --   1.42090656E+02  9.72176875E+00  1.49725010E-01  7.57623844E+00
  20   20   20     O    8   --   1.56742999E+02  9.51711638E+00 -4.99306678E-01  7.51153712E+00
  21   21   21     O    8   --   1.02070783E+02  9.39501824E+00  9.92211228E-02  7.42964327E+00
  22   22   22     O    8   --   1.56509736E+02  9.52047781E+00  1.00617996E-01  7.51568915E+00
  23   23   23     O    8   --   1.03649824E+02  9.41219804E+00 -1.63879741E-01  7.43219350E+00
  24   24   24     O    8   --   1.18597045E+02  9.67231100E+00 -2.77996537E-01  7.56574989E+00
  25   25   25     Mg   12  --   3.52272735E+01  1.02200063E+01  4.17195790E-01  3.00860504E-01
  26   26   26     Mg   12  --   3.51785679E+01  1.01610717E+01 -1.29282675E-01  3.00564866E-01
  27   27   27     Mg   12  --   3.54116606E+01  1.00350358E+01 -2.22738707E-01  3.01276344E-01
  28   28   28     Mg   12  --   3.49682622E+01  1.01053357E+01 -1.21545803E-01  3.00127173E-01
  29   29   29     P    15  --   2.07164586E+01  1.08748077E+01  1.74565124E-01  1.26168033E+00
  30   30   30     P    15  --   2.07628629E+01  1.20643094E+01  2.53556663E+00  1.22983333E+00
  31   31   31     P    15  --   2.07179007E+01  1.24304920E+01  2.07152002E+00  1.23002251E+00
  32   32   32     P    15  --   2.07018309E+01  1.12487266E+01  4.72065171E-01  1.26140801E+00
  33   33   33     P    15  --   2.06777379E+01  1.08955965E+01  3.25648802E-01  1.22766475E+00
  34   34   34     P    15  --   2.06837631E+01  1.13602370E+01  9.32732380E-01  1.22866238E+00
  35   35   35     Sb   51  --   5.72516163E+01  4.61009349E+01 -9.20479848E-01  1.17520608E+01
  36   36   36     Sb   51  --   5.84832094E+01  4.56893355E+01 -3.41974188E-01  1.17710347E+01
  37    --   --    ??   --  --   9.02007269E-02  5.03206292E-05 -8.21527586E-04  5.03277477E-05
  38    --   --    ??   --  --   3.17233686E-01  7.95040386E-05  1.45283828E-02  7.96928960E-05
  39    --   --    ??   --  --   3.62639664E-01  8.61217055E-05  7.45598393E-03  8.61669311E-05
  40    --   --    ??   --  --   4.78176295E-01  1.04816505E-04  3.76274945E-02  1.04958090E-04
------------------------------------------------------------------------------------------------
  Sum                            3.30717383E+03  4.29630633E+02 -3.62917058E-11  2.12000001E+02
```

critic2 took 5.5 s, reading the grids included, with 16 threads (AMD EPYC).

Then they were found with those settings in the hybrid HSE06.

```
       N       E                     dE             d eps       ncg     rms          rms(c)
DAV:   1    -0.308001847138E+03   -0.30800E+03   -0.25252E+00   752   0.103E+01    0.114E+00
DAV:   2    -0.308026552288E+03   -0.24705E-01   -0.22141E-01   920   0.329E+00    0.149E+00
DAV:   3    -0.308022583899E+03    0.39684E-02   -0.26054E-02   888   0.913E-01    0.124E+00
DAV:   4    -0.308022188149E+03    0.39575E-03   -0.65551E-03   792   0.467E-01    0.938E-01
DAV:   5    -0.308022047589E+03    0.14056E-03   -0.51506E-04   336   0.273E-01    0.701E-01
DAV:   6    -0.308021916197E+03    0.13139E-03   -0.30466E-04   336   0.329E-01    0.528E-01
DAV:   7    -0.308021842714E+03    0.73484E-04   -0.24818E-04   312   0.320E-01    0.395E-01
DAV:   8    -0.308021818952E+03    0.23762E-04   -0.33976E-04   312   0.325E-01    0.297E-01
DAV:   9    -0.308021811085E+03    0.78662E-05   -0.25356E-04   312   0.339E-01    0.222E-01
DAV:  10    -0.308021818935E+03   -0.78493E-05   -0.27312E-04   296   0.310E-01    0.168E-01
DAV:  11    -0.308021828146E+03   -0.92117E-05   -0.20787E-04   288   0.318E-01    0.125E-01
DAV:  12    -0.308021840952E+03   -0.12806E-04   -0.19920E-04   288   0.272E-01    0.953E-02
DAV:  13    -0.308021851694E+03   -0.10742E-04   -0.15609E-04   288   0.281E-01    0.707E-02
DAV:  14    -0.308021862811E+03   -0.11117E-04   -0.14417E-04   288   0.235E-01
   1 F= -.30802186E+03 E0= -.30802186E+03  d E =-.278030E-16
```

```
* Integrated atomic properties
# Integrable properties 1 to 4
# Id   cp   ncp   Name  Z   mult     Volume            Pop             Lap          electrons
  1    1    1      O    8   --   1.04121204E+02  9.44461619E+00 -7.93391891E-01  7.43194984E+00
  2    2    2      O    8   --   1.19397870E+02  9.57312838E+00  1.53412092E-01  7.56344845E+00
  3    3    3      O    8   --   1.06088058E+02  9.44730754E+00 -4.13042573E-01  7.42929297E+00
  4    4    4      O    8   --   1.20407781E+02  9.66116005E+00 -1.48805630E-01  7.56270521E+00
  5    5    5      O    8   --   1.03881558E+02  9.52667408E+00  3.52250812E-01  7.43048490E+00
  6    6    6      O    8   --   1.07378231E+02  9.42924677E+00  5.28315992E-02  7.43607076E+00
  7    7    7      O    8   --   1.39215504E+02  9.56568476E+00 -1.43714702E-01  7.56430974E+00
  8    8    8      O    8   --   1.56648503E+02  9.58258405E+00 -1.59139879E+00  7.51172720E+00
  9    9    9      O    8   --   1.04598149E+02  9.39247548E+00 -1.43670591E-01  7.42720168E+00
  10   10   10     O    8   --   1.57525435E+02  9.52498298E+00 -1.57476585E+00  7.50931042E+00
  11   11   11     O    8   --   1.02276749E+02  9.48024665E+00 -5.26107803E-02  7.42396000E+00
  12   12   12     O    8   --   1.41176346E+02  9.62029480E+00 -1.11458480E-01  7.57143752E+00
  13   13   13     O    8   --   1.07945543E+02  9.45397570E+00 -2.81065420E-01  7.43424796E+00
  14   14   14     O    8   --   1.39054825E+02  9.56649213E+00 -1.22179968E-01  7.56586820E+00
  15   15   15     O    8   --   1.05161565E+02  9.42747421E+00 -7.20234123E-01  7.43760034E+00
  16   16   16     O    8   --   1.21136988E+02  9.56942254E+00 -2.24252874E-01  7.56617770E+00
  17   17   17     O    8   --   1.05863423E+02  9.43444987E+00  9.99196851E-01  7.43997578E+00
  18   18   18     O    8   --   1.02968527E+02  9.44087954E+00  1.30005157E-01  7.43546113E+00
  19   19   19     O    8   --   1.41905417E+02  9.71609916E+00  1.47467041E-01  7.57042879E+00
  20   20   20     O    8   --   1.57126244E+02  9.51431043E+00 -4.98909775E-01  7.50903910E+00
  21   21   21     O    8   --   1.02096416E+02  9.39293241E+00  9.43380819E-02  7.42777276E+00
  22   22   22     O    8   --   1.56807226E+02  9.51754443E+00  1.30709171E-01  7.51305800E+00
  23   23   23     O    8   --   1.03530035E+02  9.40921879E+00 -1.62808893E-01  7.42940804E+00
  24   24   24     O    8   --   1.18333192E+02  9.66650470E+00 -2.85159340E-01  7.55990166E+00
  25   25   25     Mg   12  --   3.53109825E+01  1.02259596E+01  4.44244257E-01  3.06252106E-01
  26   26   26     Mg   12  --   3.52590238E+01  1.01670261E+01 -1.40027095E-01  3.05957352E-01
  27   27   27     Mg   12  --   3.54888292E+01  1.00409608E+01 -2.18103519E-01  3.06643159E-01
  28   28   28     Mg   12  --   3.50530451E+01  1.01113286E+01 -1.16739849E-01  3.05556759E-01
  29   29   29     P    15  --   2.07832252E+01  1.08887615E+01  1.69078823E-01  1.27529335E+00
  30   30   30     P    15  --   2.08233168E+01  1.20774491E+01  2.53640878E+00  1.24273626E+00
  31   31   31     P    15  --   2.07773246E+01  1.24435799E+01  2.06602675E+00  1.24288749E+00
  32   32   32     P    15  --   2.07698754E+01  1.12626880E+01  4.61368748E-01  1.27501347E+00
  33   33   33     P    15  --   2.07381407E+01  1.09087485E+01  3.25771345E-01  1.24064069E+00
  34   34   34     P    15  --   2.07467569E+01  1.13735271E+01  9.50953073E-01  1.24174042E+00
  35   35   35     Sb   51  --   5.71207467E+01  4.60935393E+01 -9.53392687E-01  1.17449840E+01
  36   36   36     Sb   51  --   5.83083808E+01  4.56790053E+01 -3.71320462E-01  1.17611363E+01
  37    --   --    ??   --  --   1.06303031E-01  5.34470449E-05 -4.06956506E-03  5.39983367E-05
  38    --   --    ??   --  --   3.22447004E-01  7.31557804E-05  1.64501742E-02  7.43868092E-05
  39    --   --    ??   --  --   4.04256511E-01  8.71660869E-05  2.75397808E-03  8.88255315E-05
  40    --   --    ??   --  --   5.16391536E-01  1.02748063E-04  3.78561183E-02  1.04767042E-04
------------------------------------------------------------------------------------------------
  Sum                            3.30717383E+03  4.29630596E+02 -5.56550500E-11  2.12000002E+02
```

The error bar is the root of the sum of the squares of the two changes in each element's mean. It covers the settings and the choice between these two functionals, and not the choice of how to divide space.

| Element | First run (e) | Lighter settings (e) | HSE06 (e) | ± |
| --- | --- | --- | --- | --- |
| Mg | +1.700 | +1.699 | +1.694 | 0.005 |
| Sb | +3.237 | +3.238 | +3.247 | 0.009 |
| P | +3.775 | +3.760 | +3.747 | 0.020 |
| O | -1.497 | -1.493 | -1.490 | 0.005 |

Hirshfeld's rule divides space otherwise. It shares the density at each point among the atoms in proportion to their free, neutral densities, and usually gives smaller charges. Here it was applied to the smooth valence density of the first run.

```
* Integrated atomic properties
# Integrable properties 1 to 4
# Id   cp   ncp   Name  Z   mult     Volume            Pop             Lap          electrons
  1    1    1      O    8   --   6.28684937E+01  8.25980652E+00 -2.64211411E+00  6.23701608E+00
  2    2    2      O    8   --   6.34473383E+01  8.28842514E+00 -2.74623273E+00  6.25182721E+00
  3    3    3      O    8   --   6.42521959E+01  8.24647771E+00 -2.62932374E+00  6.23563989E+00
  4    4    4      O    8   --   6.39818476E+01  8.31244685E+00 -2.74807356E+00  6.25159493E+00
  5    5    5      O    8   --   6.33983205E+01  8.25729581E+00 -2.62379934E+00  6.23562042E+00
  6    6    6      O    8   --   6.46808485E+01  8.26574362E+00 -2.62756570E+00  6.23884916E+00
  7    7    7      O    8   --   6.68515390E+01  8.29463010E+00 -2.81371881E+00  6.24999810E+00
  8    8    8      O    8   --   7.94847926E+01  8.30706801E+00 -2.48298481E+00  6.26450142E+00
  9    9    9      O    8   --   6.39740070E+01  8.23994262E+00 -2.63321345E+00  6.23620959E+00
  10   10   10     O    8   --   7.93666870E+01  8.30776898E+00 -2.48918047E+00  6.26236054E+00
  11   11   11     O    8   --   6.30975715E+01  8.34625234E+00 -2.62917888E+00  6.23743345E+00
  12   12   12     O    8   --   6.68251469E+01  8.34084974E+00 -2.81812024E+00  6.25019437E+00
  13   13   13     O    8   --   6.47470348E+01  8.25259028E+00 -2.62743529E+00  6.23831661E+00
  14   14   14     O    8   --   6.68489600E+01  8.32727852E+00 -2.81841466E+00  6.24998498E+00
  15   15   15     O    8   --   6.30157578E+01  8.27775050E+00 -2.64012767E+00  6.24041994E+00
  16   16   16     O    8   --   6.40453643E+01  8.31100625E+00 -2.74980217E+00  6.25179076E+00
  17   17   17     O    8   --   6.35016037E+01  8.24636072E+00 -2.63252078E+00  6.24089982E+00
  18   18   18     O    8   --   6.21803958E+01  8.24229209E+00 -2.64047837E+00  6.23615246E+00
  19   19   19     O    8   --   6.69592507E+01  8.31119618E+00 -2.81633713E+00  6.25048494E+00
  20   20   20     O    8   --   7.95329746E+01  8.31076438E+00 -2.48557894E+00  6.26261198E+00
  21   21   21     O    8   --   6.21802213E+01  8.23456344E+00 -2.63818669E+00  6.23787264E+00
  22   22   22     O    8   --   7.91562070E+01  8.32510638E+00 -2.48747642E+00  6.26403970E+00
  23   23   23     O    8   --   6.29638942E+01  8.24397689E+00 -2.63779863E+00  6.23705527E+00
  24   24   24     O    8   --   6.33646816E+01  8.31240760E+00 -2.74753544E+00  6.25204042E+00
  25   25   25     Mg   12  --   1.60766401E+02  1.14435249E+01  3.59092021E+00  1.63243775E+00
  26   26   26     Mg   12  --   1.61046484E+02  1.14386443E+01  3.59236836E+00  1.63266157E+00
  27   27   27     Mg   12  --   1.61998887E+02  1.14485683E+01  3.59055634E+00  1.63228097E+00
  28   28   28     Mg   12  --   1.61024040E+02  1.14219902E+01  3.59109773E+00  1.63296767E+00
  29   29   29     P    15  --   1.15420341E+02  1.43067309E+01  5.80969599E+00  4.54379139E+00
  30   30   30     P    15  --   1.30494761E+02  1.54616012E+01  6.24323738E+00  4.52995485E+00
  31   31   31     P    15  --   1.29800418E+02  1.43496046E+01  6.23963496E+00  4.53091601E+00
  32   32   32     P    15  --   1.15571006E+02  1.43770001E+01  5.81412295E+00  4.54391826E+00
  33   33   33     P    15  --   1.30586029E+02  1.43575631E+01  6.23556453E+00  4.53062020E+00
  34   34   34     P    15  --   1.30486426E+02  1.44659150E+01  6.23366854E+00  4.52986204E+00
  35   35   35     Sb   51  --   1.56831701E+02  4.84929401E+01  6.45426030E+00  1.41795785E+01
  36   36   36     Sb   51  --   1.52422206E+02  4.86305325E+01  6.41007076E+00  1.41680973E+01
------------------------------------------------------------------------------------------------
  Sum                            3.30717383E+03  4.29056616E+02  5.65911762E-11  2.12000001E+02
```

critic2 took 13.3 s, reading the grids included, with 16 threads (Intel(R) Xeon(R) Processor).

| Element | Valence | Mean N | Hirshfeld charge (e) | Bader charge (e) |
| --- | --- | --- | --- | --- |
| Mg | 2 | 1.633 | +0.367 | +1.700 |
| Sb | 15 | 14.174 | +0.826 | +3.237 |
| P | 5 | 4.535 | +0.465 | +3.775 |
| O | 6 | 6.246 | -0.246 | -1.497 |

The nominal charges are oxidation states that were assumed with the composition, and not calculated, so they need not be this structure's. Against them the mean Bader charges are Mg +1.70 for +2 (85%), Sb +3.24 for +5 (65%), P +3.77 for +5 (75%) and O -1.50 for -2 (75%).

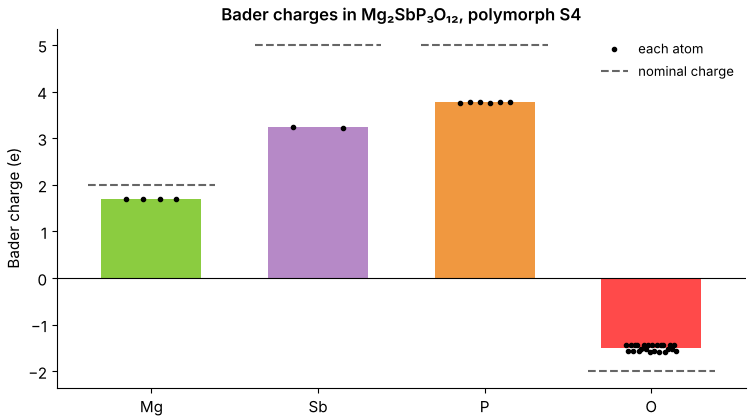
The Bader charge of each atom (dots) and each element's mean (bars), with the assumed nominal charges (dashed).

Neighbours are pairs with no third atom in the sphere that they span, and within 1.2 times either atom's nearest distance, with each distance scaled by the two covalent radii. A contact with under a fifth of the density of the densest one between the same elements is left out, as is one whose line dips twice. Along each pair's straight line the density of all electrons was interpolated, and its least value found. That lies close to the bond critical point of an unbent bond. It is low where closed shells touch, and higher where electrons are shared. Its place divides the distance into two radii.

| Pair | Distance (Å) | In the cell | Least density (e/Å³) | First radius (Å) | Second radius (Å) |
| --- | --- | --- | --- | --- | --- |
| P2–O10 | 1.481 | 1 | 1.707 | 0.61 | 0.87 |
| P5–O22 | 1.482 | 1 | 1.704 | 0.61 | 0.87 |
| P6–O20 | 1.482 | 1 | 1.707 | 0.61 | 0.87 |
| P3–O8 | 1.483 | 1 | 1.702 | 0.61 | 0.87 |
| P1–O4 | 1.526 | 1 | 1.548 | 0.61 | 0.92 |
| P1–O2 | 1.527 | 1 | 1.547 | 0.61 | 0.92 |
| P4–O16 | 1.527 | 1 | 1.546 | 0.61 | 0.92 |
| P4–O24 | 1.527 | 1 | 1.547 | 0.61 | 0.92 |
| P1–O7 | 1.545 | 1 | 1.485 | 0.62 | 0.93 |
| P1–O12 | 1.545 | 1 | 1.484 | 0.62 | 0.93 |
| P4–O19 | 1.545 | 1 | 1.485 | 0.62 | 0.93 |
| P4–O14 | 1.545 | 1 | 1.485 | 0.62 | 0.93 |
| P2–O9 | 1.549 | 1 | 1.432 | 0.62 | 0.93 |
| P6–O23 | 1.549 | 1 | 1.431 | 0.62 | 0.93 |
| P3–O6 | 1.552 | 1 | 1.422 | 0.62 | 0.93 |
| P5–O17 | 1.553 | 1 | 1.420 | 0.62 | 0.93 |
| P5–O13 | 1.553 | 1 | 1.422 | 0.62 | 0.93 |
| P3–O15 | 1.554 | 1 | 1.416 | 0.62 | 0.93 |
| P6–O3 | 1.554 | 1 | 1.414 | 0.62 | 0.93 |
| P2–O5 | 1.555 | 1 | 1.418 | 0.62 | 0.93 |
| P6–O18 | 1.555 | 1 | 1.416 | 0.62 | 0.93 |
| P2–O1 | 1.556 | 1 | 1.407 | 0.62 | 0.93 |
| P3–O11 | 1.558 | 1 | 1.406 | 0.62 | 0.93 |
| P5–O21 | 1.558 | 1 | 1.404 | 0.62 | 0.93 |
| Sb1–O23 | 1.945 | 1 | 0.885 | 0.99 | 0.95 |
| Sb1–O9 | 1.946 | 1 | 0.885 | 0.99 | 0.95 |
| Sb1–O17 | 1.958 | 1 | 0.859 | 1.00 | 0.96 |
| Sb1–O6 | 1.961 | 1 | 0.854 | 1.00 | 0.96 |
| Sb1–O15 | 1.962 | 1 | 0.854 | 1.00 | 0.96 |
| Sb2–O1 | 1.964 | 1 | 0.848 | 1.00 | 0.96 |
| Sb1–O13 | 1.966 | 1 | 0.844 | 1.02 | 0.94 |
| Sb2–O3 | 1.968 | 1 | 0.843 | 1.00 | 0.96 |
| Sb2–O18 | 1.973 | 1 | 0.832 | 1.01 | 0.97 |
| Sb2–O21 | 1.974 | 1 | 0.829 | 1.01 | 0.97 |
| Sb2–O5 | 1.974 | 1 | 0.829 | 1.01 | 0.97 |
| Sb2–O11 | 1.974 | 1 | 0.830 | 1.01 | 0.97 |
| Mg4–O22 | 1.916 | 1 | 0.384 | 0.84 | 1.07 |
| Mg3–O10 | 1.918 | 1 | 0.382 | 0.84 | 1.07 |
| Mg1–O8 | 1.919 | 1 | 0.383 | 0.84 | 1.07 |
| Mg2–O20 | 1.919 | 1 | 0.381 | 0.84 | 1.07 |
| Mg4–O4 | 1.948 | 1 | 0.359 | 0.86 | 1.09 |
| Mg1–O16 | 1.950 | 1 | 0.357 | 0.86 | 1.09 |
| Mg3–O2 | 1.950 | 1 | 0.358 | 0.86 | 1.09 |
| Mg2–O24 | 1.951 | 1 | 0.357 | 0.86 | 1.09 |
| Mg2–O12 | 1.968 | 1 | 0.345 | 0.87 | 1.10 |
| Mg3–O19 | 1.968 | 1 | 0.345 | 0.87 | 1.10 |
| Mg1–O7 | 1.969 | 1 | 0.344 | 0.87 | 1.10 |
| Mg4–O14 | 1.969 | 1 | 0.344 | 0.87 | 1.10 |
| Mg2–O16 | 2.141 | 1 | 0.232 | 0.92 | 1.22 |
| Mg3–O4 | 2.144 | 1 | 0.231 | 0.92 | 1.22 |
| Mg4–O2 | 2.146 | 1 | 0.229 | 0.92 | 1.22 |
| Mg1–O24 | 2.149 | 1 | 0.228 | 0.92 | 1.22 |
| Mg1–O14 | 2.154 | 1 | 0.223 | 0.93 | 1.23 |
| Mg3–O12 | 2.155 | 1 | 0.222 | 0.93 | 1.23 |
| Mg4–O7 | 2.155 | 1 | 0.222 | 0.93 | 1.23 |
| Mg2–O19 | 2.158 | 1 | 0.221 | 0.93 | 1.23 |

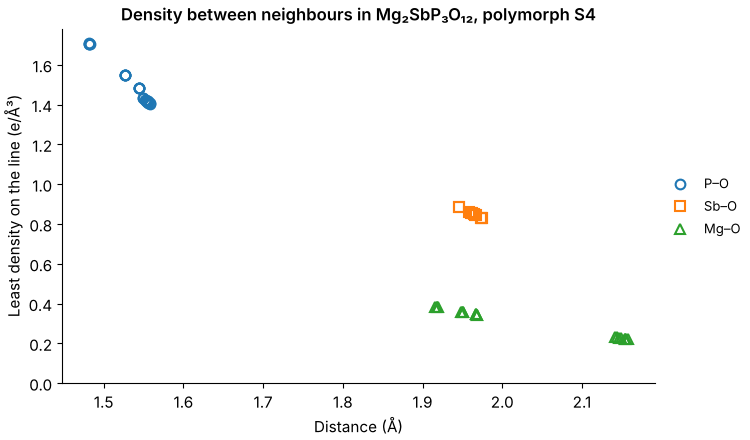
The least electron density on the straight line between each pair of neighbours, against their distance.

This is the density in e/Å³ along the densest contact of each pair of elements, against the share of the way from the first atom to the second.

| Share | P–O, 1.48 Å | Sb–O, 1.95 Å | Mg–O, 1.92 Å |
| --- | --- | --- | --- |
| 0.15 | 47.2 | 38.3 | 19.9 |
| 0.20 | 19.4 | 25.2 | 8.77 |
| 0.25 | 7.63 | 14 | 3.68 |
| 0.30 | 3.35 | 6.63 | 1.56 |
| 0.35 | 2.01 | 3.11 | 0.728 |
| 0.40 | 1.71 | 1.62 | 0.437 |
| 0.45 | 1.79 | 1.05 | 0.386 |
| 0.50 | 2.02 | 0.887 | 0.463 |
| 0.55 | 2.36 | 0.938 | 0.646 |
| 0.60 | 2.83 | 1.17 | 0.961 |
| 0.65 | 3.44 | 1.59 | 1.47 |
| 0.70 | 4.22 | 2.25 | 2.24 |
| 0.75 | 5.17 | 3.26 | 3.4 |
| 0.80 | 6.31 | 4.64 | 4.98 |
| 0.85 | 9.32 | 6.37 | 6.94 |

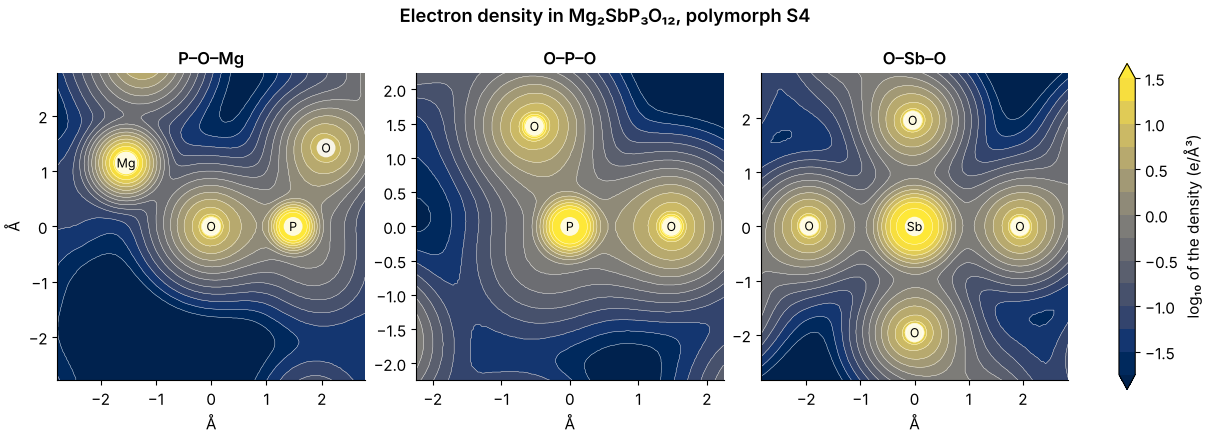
The density of all electrons in planes through P–O–Mg, O–P–O and O–Sb–O, with contours a quarter of a decade apart. Atoms within 0.35 Å of a plane are labelled.

The electron localisation function, ELF, is near 1 where electrons pair, 0.5 in a uniform gas, and near 0 between closed shells. It was found from the smooth valence orbitals on a grid of 30×50×80 points, so it is only qualitative near a nucleus, and means nothing inside the cores. These are its values along the same lines.

| Share | P–O | Sb–O | Mg–O |
| --- | --- | --- | --- |
| 0.25 | 0.29 | 0.04 | 0.08 |
| 0.30 | 0.50 | 0.11 | 0.21 |
| 0.35 | 0.66 | 0.20 | 0.38 |
| 0.40 | 0.76 | 0.26 | 0.55 |
| 0.45 | 0.81 | 0.30 | 0.68 |
| 0.50 | 0.84 | 0.36 | 0.76 |
| 0.55 | 0.84 | 0.51 | 0.82 |
| 0.60 | 0.83 | 0.68 | 0.85 |
| 0.65 | 0.81 | 0.79 | 0.87 |
| 0.70 | 0.75 | 0.82 | 0.87 |
| 0.75 | 0.65 | 0.80 | 0.84 |

| Pair | Mean ELF where the density is least |
| --- | --- |
| P–O | 0.79 |
| Sb–O | 0.38 |
| Mg–O | 0.60 |

Only the outer shell of Mg counts in this ELF, which raises it beside that element even where a bond is ionic. A high value there doesn't show covalent bonding.

Its maxima above 0.6 that lie over 0.45 Å from every nucleus mark bonding pairs, lone pairs, or the closed outer shell of an anion or a cation. One this close to a heavy atom can lie inside its core. In a void with almost no density the function is unreliable. Those over 0.5 Å beyond the nearest atom's covalent radius aren't listed. This is the highest beside each site.

| Nearest site | ELF | Fractional position | Distance (Å) | Next nearest | Its distance (Å) |
| --- | --- | --- | --- | --- | --- |
| O11 | 0.89 | 0.767 0.800 0.862 | 0.63 | P3 | 1.89 |
| O18 | 0.89 | 0.333 0.920 0.875 | 0.60 | P6 | 1.88 |
| O5 | 0.89 | 0.800 0.060 0.125 | 0.58 | P2 | 1.84 |
| O6 | 0.89 | 0.833 0.420 0.875 | 0.59 | P3 | 1.84 |
| O3 | 0.89 | 0.867 0.140 0.875 | 0.59 | P6 | 1.92 |
| O13 | 0.89 | 0.733 0.340 0.112 | 0.60 | P5 | 1.85 |
| O1 | 0.89 | 0.233 0.880 0.125 | 0.59 | P2 | 1.83 |
| O23 | 0.89 | 0.267 0.300 0.875 | 0.59 | P6 | 1.83 |
| O15 | 0.89 | 0.367 0.640 0.875 | 0.58 | P3 | 1.90 |
| O21 | 0.89 | 0.333 0.200 0.100 | 0.63 | P5 | 1.88 |
| O9 | 0.89 | 0.833 0.700 0.100 | 0.59 | P2 | 1.86 |
| O17 | 0.89 | 0.300 0.560 0.125 | 0.60 | P5 | 1.80 |
| O19 | 0.88 | 0.500 0.920 0.450 | 0.64 | Mg3 | 1.35 |
| O12 | 0.88 | 0.033 0.060 0.538 | 0.68 | Mg2 | 1.30 |
| O7 | 0.88 | 0.100 0.460 0.538 | 0.68 | Mg1 | 1.29 |
| O14 | 0.88 | 0.567 0.540 0.438 | 0.65 | Mg4 | 1.36 |
| O24 | 0.88 | 0.867 0.880 0.662 | 0.62 | P4 | 1.95 |
| O4 | 0.87 | 0.733 0.260 0.325 | 0.60 | P1 | 1.88 |
| O16 | 0.87 | 0.367 0.700 0.650 | 0.59 | Mg1 | 1.81 |
| O8 | 0.87 | 0.967 0.580 0.688 | 0.65 | Mg1 | 1.28 |
| O2 | 0.87 | 0.200 0.100 0.325 | 0.65 | Mg3 | 1.95 |
| O10 | 0.87 | 0.633 0.960 0.300 | 0.65 | Mg3 | 1.28 |
| O22 | 0.87 | 0.233 0.400 0.300 | 0.62 | Mg4 | 1.35 |
| O20 | 0.87 | 0.300 0.040 0.688 | 0.67 | Mg2 | 1.27 |

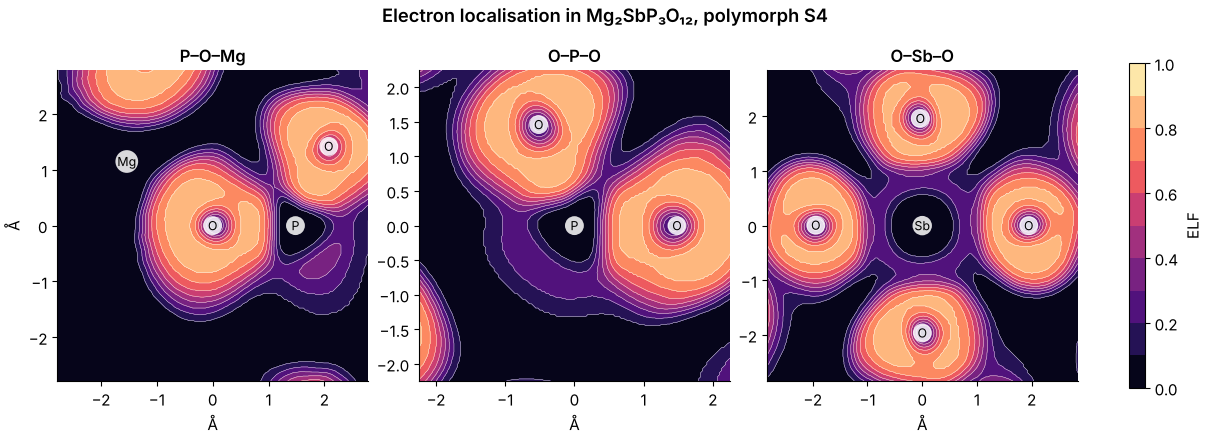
The electron localisation function of the valence electrons in planes through P–O–Mg, O–P–O and O–Sb–O. Atoms within 0.35 Å of a plane are labelled, and values inside their cores mean nothing. Any specks or ragged edges where the density is low are numerical noise.

VASP averages an electron's electrostatic energy in the smooth density over a small sphere round each nucleus. Between atoms of one element, a lower energy tends to bind the core electrons more tightly. It isn't a core level, which also feels exchange and correlation, and the true shape of the atom's own shells inside its sphere. So calculated core levels can split by more or less. These are VASP's values in eV, with the atoms in order of atomic number.

```
 average (electrostatic) potential at core
       1-122.3193       2-120.8569       3-122.3536       4-120.8564       5-122.3118
       6-122.2559       7-121.1422       8-120.9564       9-122.3183      10-121.0078
      11-122.2552      12-121.1454      13-122.2704      14-121.1476      15-122.2236
      16-120.8672      17-122.2213      18-122.3116      19-121.1480      20-121.0107
      21-122.2696      22-120.9631      23-122.3111      24-120.8615      25 -40.0371
      26 -40.0508      27 -40.0423      28 -40.0313      29-136.4008      30-137.3813
      31-137.3372      32-136.4071      33-137.3435      34-137.3854      35 -91.5155
      36 -91.6587
```

| Site | Energy at the core (eV) | Below the element's mean (eV) | Madelung potential of the Bader charges (V) | Of the nominal charges (V) |
| --- | --- | --- | --- | --- |
| Mg1 | -40.037 | 0.00 | -20.54 | -25.87 |
| Mg2 | -40.051 | +0.01 | -20.55 | -25.87 |
| Mg3 | -40.042 | 0.00 | -20.59 | -25.92 |
| Mg4 | -40.031 | -0.01 | -20.59 | -25.93 |
| Sb1 | -91.516 | -0.07 | -32.68 | -47.80 |
| Sb2 | -91.659 | +0.07 | -32.47 | -47.72 |
| P1 | -136.401 | -0.64 | -44.86 | -59.76 |
| P2 | -137.381 | +0.34 | -43.97 | -58.25 |
| P3 | -137.337 | +0.29 | -44.03 | -58.28 |
| P4 | -136.407 | -0.64 | -44.84 | -59.72 |
| P5 | -137.344 | +0.30 | -44.05 | -58.27 |
| P6 | -137.385 | +0.34 | -43.98 | -58.22 |
| O1 | -122.319 | +0.68 | +23.28 | +33.32 |
| O2 | -120.857 | -0.78 | +22.78 | +28.37 |
| O3 | -122.354 | +0.71 | +23.23 | +33.28 |
| O4 | -120.856 | -0.78 | +22.80 | +28.38 |
| O5 | -122.312 | +0.67 | +23.14 | +33.14 |
| O6 | -122.256 | +0.61 | +23.40 | +33.43 |
| O7 | -121.142 | -0.50 | +22.98 | +28.50 |
| O8 | -120.956 | -0.68 | +22.45 | +28.74 |
| O9 | -122.318 | +0.68 | +23.48 | +33.69 |
| O10 | -121.008 | -0.63 | +22.47 | +28.80 |
| O11 | -122.255 | +0.61 | +22.96 | +33.00 |
| O12 | -121.145 | -0.50 | +23.03 | +28.51 |
| O13 | -122.270 | +0.63 | +23.30 | +33.29 |
| O14 | -121.148 | -0.49 | +23.01 | +28.52 |
| O15 | -122.224 | +0.58 | +23.38 | +33.37 |
| O16 | -120.867 | -0.77 | +22.86 | +28.43 |
| O17 | -122.221 | +0.58 | +23.49 | +33.50 |
| O18 | -122.312 | +0.67 | +23.24 | +33.19 |
| O19 | -121.148 | -0.49 | +23.03 | +28.52 |
| O20 | -121.011 | -0.63 | +22.50 | +28.83 |
| O21 | -122.270 | +0.63 | +23.09 | +33.11 |
| O22 | -120.963 | -0.68 | +22.49 | +28.78 |
| O23 | -122.311 | +0.67 | +23.61 | +33.83 |
| O24 | -120.862 | -0.78 | +22.77 | +28.40 |

The Madelung potentials are Ewald sums over point charges at the other nuclei. A higher one binds electrons more tightly, but it leaves out the atom's own charge and the shapes of its neighbours, so it need not follow small shifts. Their energy, E = ½ Σ qV, is -30.29 eV per atom with the Bader charges and -54.63 with the nominal ones.

## Thermal expansion and heat capacity of polymorph S4

The phonons here are calculated in the learned interatomic potential that was used for the structure search.

A harmonic crystal doesn't expand. A real one does because its frequencies change with strain, so that straining it can lower the phonons' free energy at the cost of some elastic energy. Two routes are taken. The first expands to first order about the static structure, which gives every direction. The second finds the least of the free energy over several volumes, which also gives the bulk modulus against temperature, but it keeps the static shape of the cell at each volume. Neither includes the change of frequency that the phonons' own amplitudes bring.

### Polymorph S4

The structure (P1, 36 atoms) was taken from DFT and relaxed again in the learned potential, since phonons need a structure at rest in the forces that are used. Its volume went from 13.613 to 13.622 Å³ per atom, a change of 0.1%, and the furthest that an atom moved within the cell was 0.040 Å. The conventional cell is then a = 4.894, b = 8.378 and c = 12.519 Å, with α = 102.9°, β = 101.2° and γ = 90.0°.

The force constants come from moving each of the 36 atoms of the primitive cell by ±0.02 Å along three axes, in a supercell of 2592 atoms. On a mesh of 12×8×6 wave vectors, which avoids Γ, the frequencies reach 40.15 THz and average 15.67 THz. The lowest is 0.34 THz, so none is imaginary.

The mesh's modes are spread as follows, per atom of the crystal. Each mode is divided among the elements by their shares of its kinetic energy.

| Frequency (THz) | All | O | Mg | P | Sb |
| --- | --- | --- | --- | --- | --- |
| 0.00 to 1.34 | 0.0102 | 0.0043 | 0.0009 | 0.0020 | 0.0029 |
| 1.34 to 2.68 | 0.0992 | 0.0471 | 0.0094 | 0.0194 | 0.0232 |
| 2.68 to 4.02 | 0.1291 | 0.0641 | 0.0145 | 0.0239 | 0.0267 |
| 4.02 to 5.35 | 0.2180 | 0.1536 | 0.0216 | 0.0230 | 0.0197 |
| 5.35 to 6.69 | 0.2304 | 0.1770 | 0.0195 | 0.0206 | 0.0133 |
| 6.69 to 8.03 | 0.1997 | 0.1373 | 0.0249 | 0.0221 | 0.0154 |
| 8.03 to 9.37 | 0.2138 | 0.1219 | 0.0442 | 0.0233 | 0.0245 |
| 9.37 to 10.71 | 0.1029 | 0.0454 | 0.0461 | 0.0065 | 0.0049 |
| 10.71 to 12.05 | 0.1426 | 0.0770 | 0.0544 | 0.0068 | 0.0044 |
| 12.05 to 13.38 | 0.2761 | 0.2154 | 0.0298 | 0.0198 | 0.0112 |
| 13.38 to 14.72 | 0.1535 | 0.1096 | 0.0295 | 0.0076 | 0.0068 |
| 14.72 to 16.06 | 0.0475 | 0.0423 | 0.0030 | 0.0018 | 0.0003 |
| 16.06 to 17.40 | 0.1410 | 0.0886 | 0.0166 | 0.0348 | 0.0010 |
| 17.40 to 18.74 | 0.0972 | 0.0631 | 0.0099 | 0.0239 | 0.0003 |
| 18.74 to 20.08 | 0.1729 | 0.1063 | 0.0020 | 0.0575 | 0.0072 |
| 20.08 to 21.41 | 0.0991 | 0.0634 | 0.0049 | 0.0270 | 0.0037 |
| 28.11 to 29.45 | 0.0547 | 0.0378 | 0.0000 | 0.0168 | 0.0000 |
| 29.45 to 30.78 | 0.1491 | 0.1170 | 0.0007 | 0.0313 | 0.0001 |
| 30.78 to 32.12 | 0.1155 | 0.0983 | 0.0005 | 0.0161 | 0.0006 |
| 32.12 to 33.46 | 0.1110 | 0.0806 | 0.0005 | 0.0296 | 0.0003 |
| 33.46 to 34.80 | 0.0534 | 0.0341 | 0.0001 | 0.0192 | 0.0000 |
| 34.80 to 36.14 | 0.0712 | 0.0460 | 0.0001 | 0.0250 | 0.0000 |
| 36.14 to 37.48 | 0.0007 | 0.0004 | 0.0000 | 0.0003 | 0.0000 |
| 37.48 to 38.81 | 0.0958 | 0.0601 | 0.0001 | 0.0356 | 0.0000 |
| 38.81 to 40.15 | 0.0153 | 0.0094 | 0.0000 | 0.0059 | 0.0000 |

#### Heat capacity and entropy

With x = hν/kT, a mode adds k·x²eˣ/(eˣ − 1)² to the heat capacity, k[x/(eˣ − 1) − ln(1 − e⁻ˣ)] to the entropy, and hν/2 + kT ln(1 − e⁻ˣ) to the free energy. These are averaged over the mesh, and given per atom. The mean square frequency is 356.20 THz², which corresponds to a Debye temperature of (h/k)·√(5⟨ν²⟩/3) = 1169 K.

| T (K) | Free energy (meV) | Energy (meV) | Entropy (k) | Cv (k) | Cv (J/(g K)) |
| --- | --- | --- | --- | --- | --- |
| 0 | 97.21 | 97.21 | 0.0000 | 0.0000 | 0.0000 |
| 30 | 97.19 | 97.27 | 0.0284 | 0.0765 | 0.0251 |
| 40 | 97.16 | 97.36 | 0.0593 | 0.1446 | 0.0475 |
| 50 | 97.09 | 97.52 | 0.1002 | 0.2260 | 0.0743 |
| 75 | 96.73 | 98.25 | 0.2343 | 0.4538 | 0.1492 |
| 100 | 96.06 | 99.48 | 0.3964 | 0.6829 | 0.2245 |
| 125 | 95.02 | 101.18 | 0.5722 | 0.8975 | 0.2950 |
| 150 | 93.59 | 103.33 | 0.7534 | 1.0922 | 0.3590 |
| 200 | 89.56 | 108.77 | 1.1144 | 1.4206 | 0.4670 |
| 250 | 84.01 | 115.47 | 1.4605 | 1.6813 | 0.5527 |
| 300 | 77.01 | 123.18 | 1.7863 | 1.8912 | 0.6217 |
| 350 | 68.65 | 131.71 | 2.0911 | 2.0620 | 0.6778 |
| 400 | 59.02 | 140.91 | 2.3758 | 2.2016 | 0.7237 |
| 450 | 48.20 | 150.65 | 2.6420 | 2.3160 | 0.7613 |
| 500 | 36.27 | 160.84 | 2.8910 | 2.4101 | 0.7922 |
| 600 | 9.37 | 182.26 | 3.3438 | 2.5522 | 0.8390 |
| 700 | −21.21 | 204.70 | 3.7451 | 2.6513 | 0.8715 |
| 800 | −55.05 | 227.87 | 4.1040 | 2.7222 | 0.8949 |
| 900 | −91.84 | 251.56 | 4.4278 | 2.7742 | 0.9119 |
| 1000 | −131.28 | 275.65 | 4.7222 | 2.8133 | 0.9248 |

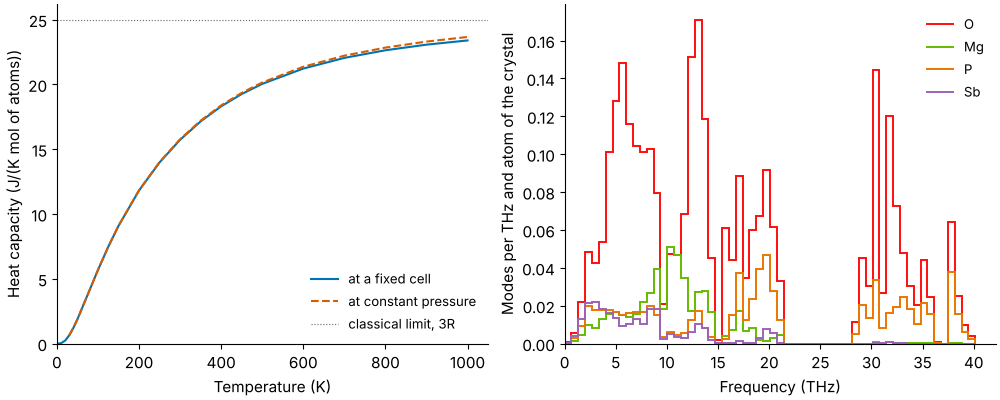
The lattice's heat capacity in S4 (left), and the density of the phonons from which it comes, divided among the elements by their shares of each mode's kinetic energy (right).

#### Stiffness

The cell was strained by ±0.6% in each of the six Voigt directions, with shears as engineering strains, and its atoms were relaxed each time. x, y and z are the Cartesian axes in which the conventional cell's unit vectors are a = (1.000, 0.000, 0.000), b = (−0.001, 1.000, 0.000), c = (−0.194, −0.223, 0.955). Stresses are in GPa, and positive in tension.

| Strain | xx | yy | zz | yz | xz | xy | Energy (meV/atom) | Largest shift (Å) |
| --- | --- | --- | --- | --- | --- | --- | --- | --- |
| +xx | 0.871 | 0.089 | 0.162 | −0.028 | −0.001 | −0.001 | 0.226 | 0.016 |
| −xx | −0.882 | −0.095 | −0.171 | 0.029 | 0.001 | 0.001 | 0.228 | 0.016 |
| +yy | 0.090 | 0.672 | 0.201 | 0.020 | −0.002 | −0.001 | 0.175 | 0.015 |
| −yy | −0.093 | −0.671 | −0.204 | −0.021 | 0.002 | 0.001 | 0.175 | 0.016 |
| +zz | 0.163 | 0.200 | 0.481 | −0.006 | −0.004 | −0.001 | 0.123 | 0.021 |
| −zz | −0.170 | −0.206 | −0.481 | 0.006 | 0.004 | 0.001 | 0.123 | 0.022 |
| +yz | −0.028 | 0.021 | −0.005 | 0.160 | 0.002 | −0.003 | 0.045 | 0.012 |
| −yz | 0.029 | −0.020 | 0.007 | −0.160 | −0.002 | 0.003 | 0.044 | 0.012 |
| +xz | −0.001 | −0.002 | −0.004 | 0.002 | 0.136 | −0.021 | 0.038 | 0.011 |
| −xz | 0.002 | 0.002 | 0.004 | −0.002 | −0.136 | 0.020 | 0.038 | 0.011 |
| +xy | 0.000 | 0.000 | −0.001 | −0.002 | −0.020 | 0.352 | 0.093 | 0.008 |
| −xy | 0.001 | 0.002 | 0.001 | 0.003 | 0.021 | −0.352 | 0.094 | 0.008 |

Each column of the stiffness is the difference between two such stresses over 0.012. So C₁₁ = (0.871 − (−0.882))/0.012 = 146.1 GPa. Making the matrix symmetric and giving it the relaxed structure's symmetry changes no entry by more than 0.1 GPa.

| C (GPa) | xx | yy | zz | yz | xz | xy |
| --- | --- | --- | --- | --- | --- | --- |
| xx | 146.1 | 15.3 | 27.8 | −4.8 | −0.2 | −0.1 |
| yy | 15.3 | 111.9 | 33.8 | 3.4 | −0.4 | −0.2 |
| zz | 27.8 | 33.8 | 80.2 | −1.0 | −0.6 | −0.2 |
| yz | −4.8 | 3.4 | −1.0 | 26.7 | 0.3 | −0.4 |
| xz | −0.2 | −0.4 | −0.6 | 0.3 | 22.7 | −3.4 |
| xy | −0.1 | −0.2 | −0.2 | −0.4 | −3.4 | 58.7 |

Its least eigenvalue is 22.3 GPa, so it resists every strain. Its inverse is the compliance S, and one over the sum of S's upper left nine entries is the static bulk modulus under even pressure, 53.1 GPa.

#### Grüneisen parameters

The force constants were calculated again in each of the twelve strained cells. A mode with eigenvector e and angular frequency ω then has γᵢ = −⟨e|∂D/∂εᵢ|e⟩/(2ω²) = −∂ln ω/∂εᵢ, where D is the dynamical matrix, and its volume parameter is the mean of γ along x, y and z. The optical modes at Γ are these. Modes within 0.005 THz share their mean. No separate long-range electric term is added to the phonons, so the splitting of longitudinal from transverse optical modes is missing at Γ and rough near it.

| Mode | THz | Mostly | γ xx | γ yy | γ zz | γ volume |
| --- | --- | --- | --- | --- | --- | --- |
| 4 | 1.74 | O 44% | 0.54 | 0.03 | 0.33 | 0.30 |
| 5 | 1.88 | O 46% | −0.35 | −0.95 | −0.60 | −0.63 |
| 6 | 2.36 | O 50% | 0.63 | −0.73 | −0.62 | −0.24 |
| 7 | 3.16 | Sb 47% | 1.10 | −0.48 | 0.26 | 0.29 |
| 8 | 3.33 | O 63% | 1.33 | 2.17 | 4.03 | 2.51 |
| 9 | 3.68 | O 79% | −0.61 | 1.29 | 0.34 | 0.34 |
| 10 | 3.74 | O 53% | −0.17 | 0.22 | −0.62 | −0.19 |
| 11 | 3.77 | O 60% | −1.60 | 1.08 | −0.29 | −0.27 |
| 12 | 4.13 | O 77% | 2.01 | 0.96 | 0.21 | 1.06 |
| 13 | 4.45 | O 76% | 1.10 | 1.51 | 1.35 | 1.32 |
| 14 | 4.51 | O 74% | 1.05 | 0.58 | 0.08 | 0.57 |
| 15 | 4.69 | O 55% | 0.33 | 0.29 | 0.32 | 0.31 |
| 16 | 5.12 | O 87% | 0.36 | −0.33 | 0.54 | 0.19 |
| 17 | 5.24 | O 86% | −0.22 | 0.45 | 0.34 | 0.19 |
| 18 | 5.29 | O 89% | −0.65 | 0.59 | 0.07 | 0.00 |
| 19 | 5.62 | O 89% | −0.70 | 1.77 | 0.32 | 0.46 |
| 20 | 5.85 | O 94% | 1.43 | 0.80 | 3.48 | 1.90 |
| 21 | 5.92 | O 69% | 0.28 | −0.03 | 1.00 | 0.42 |
| 22 | 5.99 | O 70% | 0.06 | −0.04 | 0.30 | 0.11 |
| 23 | 6.57 | O 75% | 0.27 | 0.67 | 0.51 | 0.49 |
| 24 | 6.65 | O 68% | 0.49 | 0.94 | 0.68 | 0.70 |
| 25 | 6.69 | O 80% | 0.65 | 0.71 | 0.27 | 0.55 |
| 26 | 6.71 | O 72% | 0.74 | 0.57 | 0.60 | 0.64 |
| 27 | 7.10 | O 68% | 0.42 | 1.14 | 0.47 | 0.68 |
| 28 | 7.27 | O 79% | 0.43 | 0.68 | 0.03 | 0.38 |
| 29 | 7.49 | O 74% | 1.18 | 1.49 | 1.45 | 1.37 |
| 30 | 7.61 | O 71% | −0.16 | 0.46 | −0.17 | 0.05 |
| 31 | 7.82 | O 74% | 1.35 | 1.13 | 1.24 | 1.24 |
| 32 | 8.12 | O 72% | 0.84 | 0.40 | 0.22 | 0.48 |
| 33 | 8.24 | O 65% | 0.33 | 0.72 | 0.32 | 0.46 |
| 34 | 8.32 | O 61% | 1.07 | 0.82 | 0.69 | 0.86 |
| 35 | 8.44 | O 48% | 1.30 | 0.99 | 1.13 | 1.14 |
| 36 | 8.57 | O 48% | 0.60 | 0.63 | 0.41 | 0.55 |
| 37 | 8.64 | O 50% | 0.41 | 0.57 | 0.48 | 0.48 |
| 38 | 8.69 | O 51% | 0.13 | 0.71 | 0.32 | 0.39 |
| 39 | 8.82 | O 55% | 0.44 | 0.57 | 0.48 | 0.50 |
| 40 | 9.05 | Mg 47% | 1.44 | 1.01 | 1.40 | 1.28 |
| 41 | 9.82 | O 55% | 1.11 | 0.85 | 1.40 | 1.12 |
| 42 | 10.28 | Mg 49% | 1.03 | 0.99 | 1.68 | 1.23 |
| 43 | 10.64 | Mg 71% | 0.98 | 0.93 | 1.15 | 1.02 |
| 44 | 10.77 | O 60% | 0.26 | 0.62 | 0.49 | 0.46 |
| 45 | 10.92 | O 71% | 1.61 | 1.68 | 0.58 | 1.29 |
| 46 | 11.19 | Mg 65% | 0.26 | 0.91 | 0.97 | 0.72 |
| 47 | 11.30 | Mg 49% | −0.31 | 0.84 | 0.43 | 0.32 |
| 48 | 11.85 | O 67% | −0.15 | 1.02 | 0.05 | 0.31 |
| 49 | 11.95 | O 79% | 1.36 | 1.18 | 0.63 | 1.05 |
| 50 | 12.17 | O 62% | 0.20 | 1.02 | 0.46 | 0.56 |
| 51 | 12.50 | O 85% | 0.72 | 0.37 | 0.21 | 0.43 |
| 52 | 12.61 | O 82% | 0.94 | 0.64 | 0.49 | 0.69 |
| 53 | 12.68 | O 83% | 0.56 | 0.71 | 0.22 | 0.50 |
| 54 | 12.73 | O 85% | 0.78 | 0.52 | 0.22 | 0.51 |
| 55 | 12.90 | O 79% | 0.95 | 0.71 | 0.49 | 0.72 |
| 56 | 12.98 | O 66% | 1.33 | 0.88 | 0.73 | 0.98 |
| 57 | 13.25 | O 63% | 1.40 | 0.75 | 0.88 | 1.01 |
| 58 | 13.34 | O 78% | 0.85 | 0.51 | 0.56 | 0.64 |
| 59 | 13.43 | O 63% | 0.93 | 0.71 | 0.46 | 0.70 |
| 60 | 13.64 | O 66% | 0.89 | 0.72 | 0.60 | 0.74 |
| 61 | 13.80 | O 74% | 1.23 | 0.86 | 0.65 | 0.91 |
| 62 | 13.84 | O 75% | 1.01 | 0.91 | 0.90 | 0.94 |
| 63 | 14.09 | O 80% | 0.85 | 0.79 | 0.78 | 0.80 |
| 64 | 14.43 | O 73% | 1.00 | 1.05 | 0.63 | 0.89 |
| 65 | 15.65 | O 94% | 0.18 | 0.46 | 0.65 | 0.43 |
| 66 | 16.39 | O 92% | 0.32 | 0.61 | 0.73 | 0.55 |
| 67 | 16.75 | O 58% | 0.60 | 0.51 | 0.70 | 0.60 |
| 68 | 16.88 | O 56% | 0.63 | 0.41 | 0.70 | 0.58 |
| 69 | 17.03 | O 76% | −0.18 | −0.11 | −0.08 | −0.12 |
| 70 | 17.07 | O 71% | −0.11 | −0.04 | 0.04 | −0.03 |
| 71 | 17.15 | O 54% | 0.63 | 0.52 | 0.70 | 0.62 |
| 72 | 17.25 | O 54% | 0.62 | 0.62 | 0.73 | 0.66 |
| 73 | 18.34 | O 73% | 1.07 | 0.47 | 0.45 | 0.66 |
| 74 | 18.66 | O 62% | 0.27 | 0.45 | 0.22 | 0.31 |
| 75 | 18.84 | O 64% | 0.96 | 0.38 | 0.31 | 0.55 |
| 76 | 18.94 | O 63% | 0.71 | 0.33 | 0.29 | 0.44 |
| 77 | 19.03 | O 61% | 0.26 | 0.71 | 0.29 | 0.42 |
| 78 | 19.22 | O 55% | 0.45 | 0.25 | 0.26 | 0.32 |
| 79 | 19.32 | O 54% | 0.27 | 0.48 | 0.26 | 0.34 |
| 80 | 19.64 | O 66% | 0.64 | 0.28 | 0.25 | 0.39 |
| 81 | 19.93 | O 58% | 0.31 | 0.60 | 0.38 | 0.43 |
| 82 | 20.36 | O 66% | 0.00 | 0.37 | 0.26 | 0.21 |
| 83 | 20.44 | O 60% | 0.46 | 0.51 | 0.28 | 0.42 |
| 84 | 20.89 | O 61% | 0.17 | 0.57 | 0.51 | 0.42 |
| 85 | 28.68 | O 70% | 0.20 | 0.17 | 0.16 | 0.18 |
| 86 | 28.83 | O 70% | 0.26 | 0.16 | 0.21 | 0.21 |
| 87 | 29.14 | O 69% | 0.25 | 0.34 | 0.34 | 0.31 |
| 88 | 30.20 | O 72% | 0.07 | −0.08 | 0.01 | 0.00 |
| 89 | 30.42 | O 80% | 0.11 | 0.23 | 0.13 | 0.15 |
| 90 | 30.44 | O 84% | 0.13 | 0.26 | 0.10 | 0.17 |
| 91 | 30.70 | O 73% | 0.12 | 0.17 | 0.26 | 0.18 |
| 92 | 30.78 | O 94% | 0.26 | 0.29 | 0.09 | 0.21 |
| 93 | 30.98 | O 71% | 0.30 | 0.12 | 0.25 | 0.22 |
| 94 | 31.43 | O 93% | 0.04 | 0.06 | 0.13 | 0.08 |
| 95 | 31.74 | O 59% | 0.29 | 0.16 | 0.05 | 0.17 |
| 96 | 31.97 | O 91% | 0.23 | −0.02 | 0.12 | 0.11 |
| 97 | 32.22 | O 90% | 0.08 | 0.26 | 0.25 | 0.20 |
| 98 | 32.55 | O 98% | −0.03 | −0.04 | 0.10 | 0.01 |
| 99 | 33.08 | O 69% | 1.18 | 0.30 | 0.09 | 0.52 |
| 100 | 33.60 | O 58% | 0.95 | 0.31 | 0.41 | 0.56 |
| 101 | 33.76 | O 71% | 0.84 | 0.29 | 0.16 | 0.43 |
| 102 | 33.97 | O 59% | 0.11 | 0.19 | −0.03 | 0.09 |
| 103 | 34.03 | O 57% | 0.71 | 0.35 | 0.34 | 0.47 |
| 104 | 35.23 | O 70% | 0.09 | −0.07 | 0.17 | 0.06 |
| 105 | 37.67 | O 63% | 0.24 | 0.14 | 0.33 | 0.24 |
| 106 | 37.88 | O 63% | 0.21 | 0.13 | 0.32 | 0.22 |
| 107 | 38.13 | O 62% | 0.25 | 0.22 | 0.24 | 0.24 |
| 108 | 39.82 | O 61% | 0.23 | 0.19 | 0.24 | 0.22 |

Over the whole mesh, with the branches numbered by frequency at each wave vector:

| Branch | Range (THz) | Mean γ | Its standard deviation | Heat capacity at 300 K (k) | Mostly |
| --- | --- | --- | --- | --- | --- |
| 1 | 0.34 to 2.13 | −0.24 | 0.37 | 0.994 | O 46% |
| 2 | 0.49 to 2.54 | −0.40 | 0.34 | 0.991 | O 48% |
| 3 | 0.75 to 2.98 | −0.31 | 0.35 | 0.988 | O 49% |
| 4 | 1.40 to 3.08 | −0.28 | 0.24 | 0.986 | O 48% |
| 5 | 1.69 to 3.69 | −0.06 | 0.22 | 0.983 | O 44% |
| 6 | 2.31 to 4.01 | −0.08 | 0.22 | 0.978 | O 46% |
| 7 | 2.70 to 4.10 | −0.06 | 0.31 | 0.975 | O 49% |
| 8 | 2.95 to 4.28 | −0.02 | 0.43 | 0.971 | O 52% |
| 9 | 3.08 to 4.52 | 0.35 | 0.56 | 0.966 | O 55% |
| 10 | 3.66 to 4.63 | 0.34 | 0.31 | 0.963 | O 63% |
| 11 | 3.83 to 4.72 | 0.43 | 0.29 | 0.959 | O 69% |
| 12 | 4.03 to 4.88 | 0.54 | 0.36 | 0.957 | O 70% |
| 13 | 4.25 to 4.97 | 0.47 | 0.30 | 0.954 | O 72% |
| 14 | 4.51 to 5.10 | 0.39 | 0.23 | 0.951 | O 72% |
| 15 | 4.66 to 5.31 | 0.33 | 0.21 | 0.948 | O 71% |
| 16 | 4.85 to 5.51 | 0.38 | 0.25 | 0.944 | O 78% |
| 17 | 5.00 to 5.63 | 0.49 | 0.40 | 0.941 | O 78% |
| 18 | 5.17 to 5.82 | 0.53 | 0.39 | 0.937 | O 79% |
| 19 | 5.38 to 5.92 | 0.67 | 0.37 | 0.934 | O 80% |
| 20 | 5.58 to 6.13 | 0.77 | 0.46 | 0.930 | O 80% |
| 21 | 5.73 to 6.30 | 0.76 | 0.35 | 0.928 | O 78% |
| 22 | 5.86 to 6.43 | 0.63 | 0.22 | 0.924 | O 75% |
| 23 | 6.00 to 6.57 | 0.68 | 0.22 | 0.920 | O 76% |
| 24 | 6.23 to 6.68 | 0.70 | 0.18 | 0.916 | O 75% |
| 25 | 6.43 to 6.91 | 0.66 | 0.22 | 0.911 | O 71% |
| 26 | 6.58 to 7.05 | 0.62 | 0.20 | 0.906 | O 70% |
| 27 | 6.82 to 7.24 | 0.63 | 0.27 | 0.901 | O 69% |
| 28 | 6.97 to 7.43 | 0.56 | 0.20 | 0.896 | O 70% |
| 29 | 7.10 to 7.63 | 0.53 | 0.18 | 0.891 | O 69% |
| 30 | 7.32 to 7.83 | 0.58 | 0.17 | 0.887 | O 70% |
| 31 | 7.56 to 8.27 | 0.61 | 0.22 | 0.880 | O 66% |
| 32 | 7.68 to 8.35 | 0.61 | 0.26 | 0.876 | O 64% |
| 33 | 7.81 to 8.43 | 0.60 | 0.23 | 0.870 | O 63% |
| 34 | 7.99 to 8.50 | 0.53 | 0.24 | 0.866 | O 64% |
| 35 | 8.24 to 8.68 | 0.51 | 0.22 | 0.860 | O 61% |
| 36 | 8.46 to 8.78 | 0.48 | 0.24 | 0.855 | O 59% |
| 37 | 8.65 to 8.97 | 0.55 | 0.24 | 0.851 | O 59% |
| 38 | 8.77 to 9.12 | 0.89 | 0.47 | 0.845 | O 50% |
| 39 | 8.86 to 9.26 | 0.89 | 0.36 | 0.841 | O 51% |
| 40 | 9.05 to 9.76 | 0.98 | 0.37 | 0.832 | O 47% |
| 41 | 9.76 to 10.22 | 1.03 | 0.17 | 0.812 | O 46% |
| 42 | 10.00 to 10.74 | 0.87 | 0.12 | 0.801 | O 44% |
| 43 | 10.22 to 10.80 | 0.83 | 0.19 | 0.793 | Mg 52% |
| 44 | 10.35 to 10.99 | 0.72 | 0.12 | 0.788 | O 46% |
| 45 | 10.74 to 11.28 | 0.70 | 0.12 | 0.777 | Mg 48% |
| 46 | 11.11 to 11.53 | 0.70 | 0.13 | 0.767 | O 49% |
| 47 | 11.24 to 11.92 | 0.55 | 0.12 | 0.754 | O 56% |
| 48 | 11.61 to 11.98 | 0.51 | 0.07 | 0.747 | O 63% |
| 49 | 11.80 to 12.20 | 0.57 | 0.09 | 0.741 | O 78% |
| 50 | 12.06 to 12.43 | 0.62 | 0.09 | 0.733 | O 82% |
| 51 | 12.25 to 12.55 | 0.68 | 0.11 | 0.727 | O 82% |
| 52 | 12.47 to 12.65 | 0.81 | 0.18 | 0.722 | O 82% |
| 53 | 12.53 to 12.76 | 0.73 | 0.18 | 0.718 | O 79% |
| 54 | 12.70 to 12.89 | 0.72 | 0.13 | 0.713 | O 77% |
| 55 | 12.82 to 13.01 | 0.69 | 0.12 | 0.709 | O 77% |
| 56 | 12.93 to 13.20 | 0.62 | 0.10 | 0.705 | O 78% |
| 57 | 12.99 to 13.31 | 0.75 | 0.18 | 0.701 | O 74% |
| 58 | 13.15 to 13.42 | 0.84 | 0.19 | 0.696 | O 72% |
| 59 | 13.29 to 13.53 | 0.79 | 0.14 | 0.691 | O 73% |
| 60 | 13.40 to 13.68 | 0.75 | 0.10 | 0.686 | O 73% |
| 61 | 13.60 to 13.91 | 0.95 | 0.08 | 0.678 | O 74% |
| 62 | 13.77 to 14.08 | 0.94 | 0.08 | 0.672 | O 73% |
| 63 | 13.94 to 14.53 | 0.90 | 0.11 | 0.665 | O 71% |
| 64 | 14.13 to 15.00 | 0.92 | 0.11 | 0.656 | O 64% |
| 65 | 15.62 to 15.90 | 0.36 | 0.04 | 0.605 | O 91% |
| 66 | 15.68 to 16.39 | 0.39 | 0.06 | 0.595 | O 90% |
| 67 | 16.48 to 16.83 | 0.57 | 0.03 | 0.571 | O 58% |
| 68 | 16.64 to 16.95 | 0.54 | 0.05 | 0.567 | O 59% |
| 69 | 16.77 to 17.09 | 0.46 | 0.11 | 0.562 | O 61% |
| 70 | 16.81 to 17.19 | 0.49 | 0.13 | 0.559 | O 60% |
| 71 | 17.15 to 17.74 | 0.16 | 0.08 | 0.542 | O 65% |
| 72 | 17.26 to 17.79 | 0.19 | 0.11 | 0.539 | O 65% |
| 73 | 18.24 to 18.62 | 0.64 | 0.03 | 0.509 | O 67% |
| 74 | 18.47 to 18.74 | 0.59 | 0.08 | 0.502 | O 64% |
| 75 | 18.61 to 18.95 | 0.38 | 0.07 | 0.494 | O 61% |
| 76 | 18.71 to 19.12 | 0.36 | 0.04 | 0.489 | O 60% |
| 77 | 19.02 to 19.61 | 0.34 | 0.04 | 0.476 | O 62% |
| 78 | 19.25 to 19.71 | 0.34 | 0.03 | 0.470 | O 61% |
| 79 | 19.36 to 19.88 | 0.39 | 0.03 | 0.464 | O 62% |
| 80 | 19.63 to 20.02 | 0.38 | 0.03 | 0.459 | O 63% |
| 81 | 19.89 to 20.38 | 0.44 | 0.03 | 0.450 | O 61% |
| 82 | 20.07 to 20.52 | 0.44 | 0.05 | 0.444 | O 61% |
| 83 | 20.42 to 20.83 | 0.34 | 0.05 | 0.432 | O 68% |
| 84 | 20.69 to 20.96 | 0.41 | 0.02 | 0.426 | O 65% |
| 85 | 28.61 to 29.08 | 0.16 | 0.03 | 0.216 | O 69% |
| 86 | 28.82 to 29.79 | 0.23 | 0.05 | 0.206 | O 69% |
| 87 | 29.16 to 30.26 | 0.18 | 0.08 | 0.197 | O 70% |
| 88 | 29.94 to 30.45 | 0.15 | 0.06 | 0.189 | O 72% |
| 89 | 30.33 to 30.52 | 0.17 | 0.04 | 0.185 | O 86% |
| 90 | 30.41 to 30.60 | 0.17 | 0.02 | 0.184 | O 83% |
| 91 | 30.53 to 30.88 | 0.19 | 0.02 | 0.181 | O 83% |
| 92 | 30.65 to 30.96 | 0.20 | 0.02 | 0.178 | O 74% |
| 93 | 31.03 to 31.73 | 0.09 | 0.04 | 0.166 | O 91% |
| 94 | 31.45 to 31.88 | 0.11 | 0.04 | 0.163 | O 90% |
| 95 | 31.77 to 31.96 | 0.13 | 0.06 | 0.161 | O 85% |
| 96 | 31.94 to 32.26 | 0.25 | 0.09 | 0.157 | O 81% |
| 97 | 32.12 to 32.96 | 0.24 | 0.10 | 0.153 | O 81% |
| 98 | 32.21 to 33.20 | 0.42 | 0.13 | 0.149 | O 73% |
| 99 | 32.74 to 33.41 | 0.29 | 0.10 | 0.144 | O 65% |
| 100 | 32.80 to 33.76 | 0.23 | 0.12 | 0.138 | O 61% |
| 101 | 33.74 to 34.84 | 0.15 | 0.11 | 0.127 | O 66% |
| 102 | 33.95 to 35.44 | 0.28 | 0.15 | 0.119 | O 65% |
| 103 | 34.16 to 35.76 | 0.31 | 0.13 | 0.114 | O 64% |
| 104 | 34.81 to 36.44 | 0.30 | 0.12 | 0.110 | O 63% |
| 105 | 37.58 to 38.09 | 0.24 | 0.00 | 0.088 | O 63% |
| 106 | 37.73 to 38.50 | 0.23 | 0.01 | 0.086 | O 63% |
| 107 | 37.88 to 39.93 | 0.23 | 0.01 | 0.082 | O 62% |
| 108 | 38.00 to 40.15 | 0.22 | 0.01 | 0.078 | O 62% |

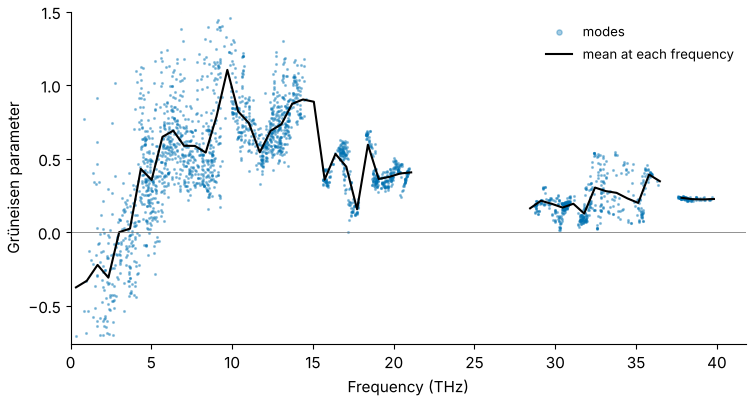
The volume Grüneisen parameters of 2,500 modes of S4 picked at random from the mesh, of which 21 lie outside the plot. A positive one softens as the crystal swells. Modes with a negative one hold 9.7% of the heat capacity at 300 K.

#### Expansion to first order

Warming at a fixed cell builds up a thermal pressure, positive in compression, whose slope with temperature is Σ c·γᵢ/V over the modes, where c is a mode's heat capacity. Letting the cell yield turns that into α = S·Σ c·γ/V. At 300 K, Cv = 1.8912 k per atom and V = 13.622 Å³ per atom, so Cv/V = 1.9168 MPa/K.

| Direction | γ, weighted by heat capacity | Thermal pressure's slope (MPa/K) | α (10⁻⁶/K) |
| --- | --- | --- | --- |
| xx | 0.423 | 0.812 | 3.41 |
| yy | 0.574 | 1.100 | 7.14 |
| zz | 0.482 | 0.924 | 7.34 |
| yz | 0.001 | 0.002 | 0.04 |
| xz | −0.002 | −0.005 | 0.16 |
| xy | −0.001 | −0.001 | 0.04 |

The first three add up to a volume coefficient of 17.9×10⁻⁶/K, and the shears are engineering strains. The tensor's principal values are 3.4, 7.1, 7.3×10⁻⁶/K. Zero-point motion alone swells the static cell by 0.84% in volume. The heat capacity at constant pressure adds T·V·α·C·α, which is 0.0052 k per atom at 300 K.

| T (K) | γ = αBV/Cv | α along a (10⁻⁶/K) | along b | along c | α volume | Volume over the static one (%) | Cp (J/(K mol of atoms)) |
| --- | --- | --- | --- | --- | --- | --- | --- |
| 30 | −0.087 | −0.30 | 0.10 | 0.06 | −0.13 | 0.843 | 0.636 |
| 40 | 0.034 | −0.47 | 0.29 | 0.26 | 0.09 | 0.843 | 1.203 |
| 50 | 0.134 | −0.54 | 0.54 | 0.54 | 0.58 | 0.843 | 1.879 |
| 75 | 0.296 | −0.38 | 1.38 | 1.48 | 2.56 | 0.847 | 3.773 |
| 100 | 0.384 | 0.07 | 2.33 | 2.48 | 5.00 | 0.856 | 5.680 |
| 125 | 0.434 | 0.61 | 3.26 | 3.42 | 7.44 | 0.872 | 7.466 |
| 150 | 0.464 | 1.16 | 4.11 | 4.24 | 9.67 | 0.893 | 9.088 |
| 200 | 0.490 | 2.12 | 5.47 | 5.54 | 13.30 | 0.951 | 11.827 |
| 250 | 0.497 | 2.85 | 6.44 | 6.47 | 15.95 | 1.024 | 14.007 |
| 300 | 0.495 | 3.41 | 7.14 | 7.14 | 17.89 | 1.109 | 15.767 |
| 350 | 0.491 | 3.85 | 7.65 | 7.65 | 19.34 | 1.203 | 17.203 |
| 400 | 0.486 | 4.19 | 8.03 | 8.03 | 20.45 | 1.302 | 18.380 |
| 450 | 0.482 | 4.46 | 8.32 | 8.33 | 21.31 | 1.407 | 19.347 |
| 500 | 0.478 | 4.67 | 8.55 | 8.56 | 21.99 | 1.515 | 20.146 |
| 600 | 0.471 | 4.99 | 8.87 | 8.91 | 22.97 | 1.740 | 21.360 |
| 700 | 0.467 | 5.21 | 9.08 | 9.14 | 23.63 | 1.973 | 22.217 |
| 800 | 0.463 | 5.36 | 9.22 | 9.30 | 24.09 | 2.212 | 22.839 |
| 900 | 0.461 | 5.47 | 9.32 | 9.42 | 24.42 | 2.455 | 23.303 |
| 1000 | 0.459 | 5.55 | 9.40 | 9.50 | 24.66 | 2.700 | 23.659 |

Under 30 K the mesh is too coarse for the few modes that count.

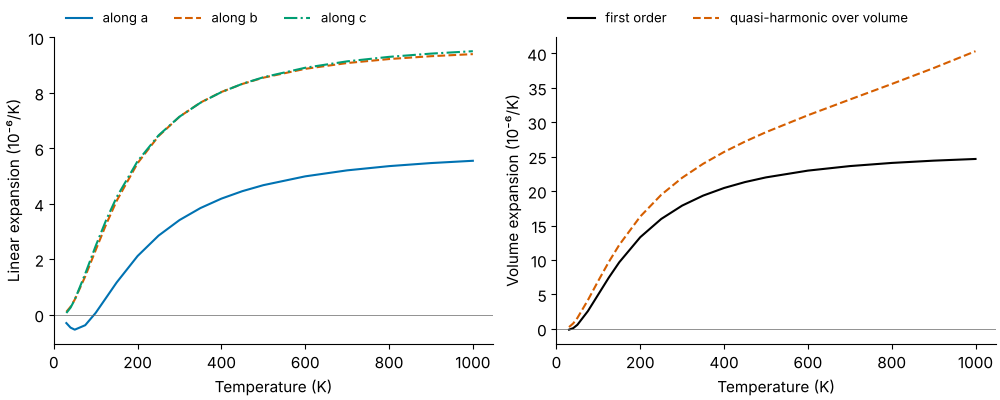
The coefficients of thermal expansion of S4, along the conventional cell's axes to first order (left) and of its volume (right). The quasi-harmonic curve ends where its least free energy leaves the volumes in the fit, or at 1,000 K.

#### The quasi-harmonic approximation over volume

At each of these volumes the cell's shape and the atoms were relaxed in the static potential, and the phonons were calculated again. Energies are in meV per atom, the static one being measured from the static minimum.

| Change (%) | Volume (Å³/atom) | Static energy | Static pressure (GPa) | Lowest mode (THz) | Mean (THz) | Phonons' free energy at 0 K | 300 K | 600 K | 900 K | In the fit |
| --- | --- | --- | --- | --- | --- | --- | --- | --- | --- | --- |
| −3.5 | 13.145 | 2.88 | 1.974 | 0.33 | 15.883 | 98.53 | 78.68 | 11.95 | −88.22 | yes |
| −2.0 | 13.350 | 0.92 | 1.100 | 0.34 | 15.793 | 97.97 | 77.98 | 10.89 | −89.70 | yes |
| −1.0 | 13.486 | 0.23 | 0.540 | 0.34 | 15.732 | 97.59 | 77.50 | 10.14 | −90.75 | yes |
| 0.0 | 13.622 | 0.00 | 0.000 | 0.34 | 15.671 | 97.21 | 77.01 | 9.37 | −91.84 | yes |
| 1.0 | 13.758 | 0.22 | −0.521 | 0.33 | 15.609 | 96.83 | 76.50 | 8.57 | −92.97 | yes |
| 2.0 | 13.894 | 0.88 | −1.023 | 0.33 | 15.548 | 96.45 | 75.97 | 7.73 | −94.15 | yes |
| 3.5 | 14.099 | 2.64 | −1.735 | 0.34 | 15.455 | 95.88 | 75.15 | 6.39 | −96.07 | yes |
| 5.0 | 14.303 | 5.29 | −2.396 | 0.33 | 15.364 | 95.31 | 74.25 | 4.89 | −98.22 | yes |
| 7.0 | 14.576 | 8.37 | −2.269 | 0.31 | 15.388 | 95.46 | 74.14 | 4.53 | −98.82 | no |
| 9.5 | 14.916 | 14.46 | −3.450 | 0.33 | 15.238 | 94.53 | 73.12 | 3.06 | −100.84 | no |

Modes that are imaginary or under 0.1 THz are left out of the sums, and take their entropy with them. So the fit uses the longest run of volumes round the static one in which a real lowest mode keeps a third of its frequency, the share that is left out changes by under 0.05%, the cell relaxed, and the results lie on smooth curves.

The static energy is fitted by a third-order Birch–Murnaghan curve, which gives the calculated pressures within 0.02 GPa, and the phonons' free energy by a parabola, which misses it at 300 K by at most 0.014 meV per atom. Their sum F is least at the equilibrium volume. There B = V·∂²F/∂V², α = (∂s/∂V)/B with s the entropy, and Cp = Cv + T·V·B·α².

| T (K) | Volume (Å³/atom) | B (GPa) | α volume (10⁻⁶/K) | The same to first order | Cp (J/(K mol of atoms)) |
| --- | --- | --- | --- | --- | --- |
| 0 | 13.7384 | 51.6 | 0.0 | 0.0 | 0.000 |
| 50 | 13.7387 | 51.5 | 1.6 | 0.6 | 1.892 |
| 75 | 13.7396 | 51.3 | 4.2 | 2.6 | 3.801 |
| 100 | 13.7416 | 51.2 | 7.0 | 5.0 | 5.720 |
| 125 | 13.7445 | 50.9 | 9.7 | 7.4 | 7.514 |
| 150 | 13.7482 | 50.7 | 12.2 | 9.7 | 9.142 |
| 200 | 13.7581 | 50.1 | 16.3 | 13.3 | 11.887 |
| 250 | 13.7705 | 49.6 | 19.5 | 16.0 | 14.071 |
| 300 | 13.7847 | 49.0 | 21.9 | 17.9 | 15.835 |
| 350 | 13.8006 | 48.4 | 24.0 | 19.3 | 17.275 |
| 400 | 13.8177 | 47.8 | 25.7 | 20.4 | 18.458 |
| 450 | 13.8359 | 47.2 | 27.2 | 21.3 | 19.433 |
| 500 | 13.8553 | 46.6 | 28.6 | 22.0 | 20.241 |
| 600 | 13.8967 | 45.3 | 31.0 | 23.0 | 21.480 |
| 700 | 13.9413 | 44.0 | 33.3 | 23.6 | 22.369 |
| 800 | 13.9897 | 42.6 | 35.6 | 24.1 | 23.032 |
| 900 | 14.0409 | 41.3 | 37.9 | 24.4 | 23.549 |
| 1000 | 14.0959 | 39.9 | 40.3 | 24.7 | 23.972 |

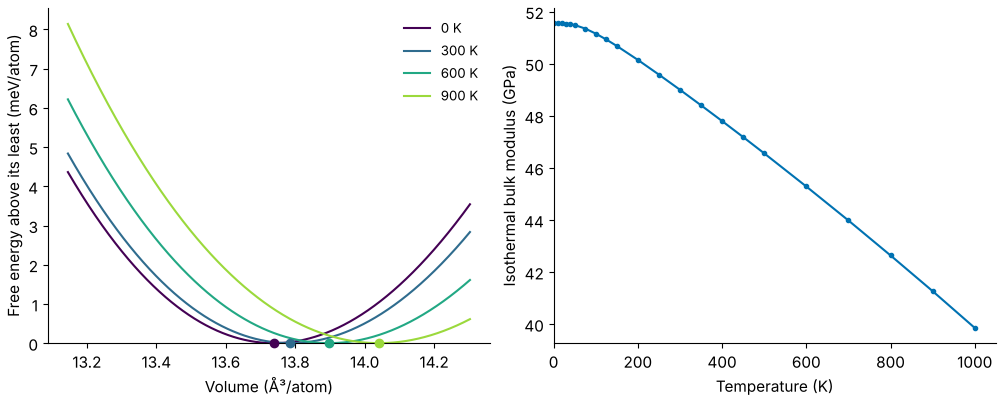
The fitted quasi-harmonic free energy of S4 against volume, each curve measured from its own lowest value, with a dot on each minimum that lies inside the range (left). The bulk modulus is the curvature at the minimum (right).

#### Error bars

The first-order calculation was repeated with a supercell of 1404 atoms, a mesh of 10×6×4 and strains of ±1.0%. Its lowest mode is 0.32 THz. At 300 K the two runs give the following.

| Run | α along a (10⁻⁶/K) | along b | along c | α volume | γ = αBV/Cv | Static B (GPa) | Cp (J/(K mol of atoms)) | Entropy (J/(K mol of atoms)) |
| --- | --- | --- | --- | --- | --- | --- | --- | --- |
| Main | 3.41 | 7.14 | 7.14 | 17.89 | 0.50 | 53.08 | 15.77 | 14.85 |
| Repeated | 3.38 | 7.13 | 7.13 | 17.80 | 0.49 | 53.08 | 15.77 | 14.86 |

The fit over volume was repeated without an outer volume.

| Fit | B (GPa) | α volume (10⁻⁶/K) |
| --- | --- | --- |
| All volumes | 49.00 | 21.94 |
| Without the smallest | 48.84 | 21.82 |
| Without the largest | 49.50 | 21.21 |

| Value | Source | Arithmetic | Change |
| --- | --- | --- | --- |
| Volume expansion, first order (10⁻⁶/K) | supercell, mesh and strain | 17.80 − 17.89 | −0.09 |
| Volume expansion, first order (10⁻⁶/K) | the two theories | 21.94 − 17.89 | 4.05 |
| Volume expansion, quasi-harmonic over volume (10⁻⁶/K) | the two theories | 17.89 − 21.94 | −4.05 |
| Volume expansion, quasi-harmonic over volume (10⁻⁶/K) | the fit's range | 21.21 − 21.94 | −0.73 |
| Grüneisen parameter, αBV/Cv | supercell, mesh and strain | 0.49 − 0.50 | −0.01 |
| Grüneisen parameter, αBV/Cv | the two theories | 4.05 × 0.0277, which is BV/Cv in 10⁶ K | 0.11 |
| Cp (J/(K mol of atoms)) | supercell, mesh and strain | 15.77 − 15.77 | 0.00 |
| Cp (J/(K mol of atoms)) | the expansion's bar | 2 × 4.05/17.89 × 0.04, which is Cp − Cv | 0.02 |
| Vibrational entropy (J/(K mol of atoms)) | supercell, mesh and strain | 14.86 − 14.85 | 0.01 |
| Static bulk modulus (GPa) | supercell, mesh and strain | 53.08 − 53.08 | 0.00 |
| Bulk modulus, quasi-harmonic over volume (GPa) | the fit's range | 49.50 − 49.00 | 0.50 |

A value's bar is the root of the sum of the squares of its changes, and at least one in the last place that is printed.

### The polymorph's values

| At 300 K | Value | Error bar | The bar covers |
| --- | --- | --- | --- |
| Volume expansion, first order (10⁻⁶/K) | 17.9 | ±4.1 | supercell, mesh and strain; the two theories |
| Volume expansion, quasi-harmonic over volume (10⁻⁶/K) | 21.9 | ±4.1 | the two theories; the fit's range |
| Grüneisen parameter, αBV/Cv | 0.50 | ±0.11 | supercell, mesh and strain; the two theories |
| Cp (J/(K mol of atoms)) | 15.77 | ±0.02 | supercell, mesh and strain; the expansion's bar |
| Vibrational entropy (J/(K mol of atoms)) | 14.85 | ±0.01 | supercell, mesh and strain |
| Static bulk modulus (GPa) | 53.1 | ±0.1 | supercell, mesh and strain |
| Bulk modulus, quasi-harmonic over volume (GPa) | 49.0 | ±0.5 | the fit's range |
| Cp (J/(g K)) | 0.623 | ±0.001 | supercell, mesh and strain; the expansion's bar |
| Debye temperature of the hot limit, from the mean square frequency (K) | 1169 | not calculated | nothing |

The linear expansion of S4 at 300 K, to first order and in 10⁻⁶/K, is:

| Run | Along a | Along b | Along c | Least principal value | Middle | Greatest |
| --- | --- | --- | --- | --- | --- | --- |
| Main | 3.4 | 7.1 | 7.1 | 3.4 | 7.1 | 7.3 |
| Repeated with other settings | 3.4 | 7.1 | 7.1 | 3.4 | 7.1 | 7.3 |

As a test, six supercells were drawn from the harmonic phonons' own distribution of displacements, with zero-point motion. This is the rms force that the harmonic constants miss in them, as a share of the whole, at the first of 100, 300 and 600 K where it passes 40%. The test's supercell is smaller than the phonons', and has harmonic constants of its own. A large share need not shift an element's mean frequency much.

| T (K) | All atoms of S4 | O | Mg | P | Sb |
| --- | --- | --- | --- | --- | --- |
| 600 | 28% | 29% | 50% | 23% | 23% |

No bar covers anharmonicity beyond the quasi-harmonic level or the functional's error. For Mg in S4 50% of the rms force isn't harmonic at 600 K, so that element's motion is rough from there. No separate long-range electric term is added to the phonons, so the splitting of longitudinal from transverse optical modes is missing at Γ and rough near it. Values above room temperature assume that the phase survives.

## Inelastic neutron scattering of polymorph S4

The phonons here are calculated in the learned interatomic potential that was used for the structure search.

A neutron that creates a phonon loses that phonon's energy, so the scattering at each momentum transfer Q maps the spectrum. For one mode of angular frequency ω and eigenvector e, the strength is |Σ b·exp(−Q·U·Q/2)·(Q·e)/√m|²·(n + 1)·ħ/(2ω). Σ runs over the primitive cell's N atoms, b is the natural element's coherent scattering length in pymatgen's table, U the atom's mean square displacement, m its mass and n the mode's occupation. The dynamical matrix is taken at Q with the atoms' positions in its phases, so e already holds the phase factor through which the atoms interfere. S(Q, E) is the sum of the strengths in an energy bin, averaged over the directions of Q, and divided by N and by the bin's width. Modes under 0.1 THz are left out.

### Polymorph S4

The phonons are the learned potential's, from a supercell of 2592 atoms. In each of 40 shells of Q, 0.25 1/Å thick, 100 vectors were drawn at random. The table gives S(Q, E) in thousandths of fm² per meV and atom, averaged over ranges of Q in 1/Å. Empty rows are skipped. Below the optical modes the scattering comes from few of the vectors, and is the least sure. Warming fills the low modes, but its thermal factor also weakens every one-phonon line, so the warm spectrum can lie under the cold one at high energies.

| Energy (meV) | 20 K, Q 0 to 2 | 20 K, Q 2 to 4 | 20 K, Q 4 to 6 | 20 K, Q 6 to 8 | 20 K, Q 8 to 10 | 300 K, Q 2 to 10 |
| --- | --- | --- | --- | --- | --- | --- |
| 0.0 to 2.6 | 0.4 | 3.1 | 6.9 | 7.9 | 16.2 | 65.8 |
| 2.6 to 5.2 | 0.7 | 3.5 | 15.2 | 25.9 | 42.1 | 101.7 |
| 5.2 to 7.8 | 1.4 | 10.3 | 28.8 | 54.4 | 82.3 | 138.5 |
| 7.8 to 10.5 | 2.4 | 19.5 | 55.7 | 105.4 | 163.3 | 205.6 |
| 10.5 to 13.1 | 2.0 | 14.2 | 43.8 | 76.7 | 116.7 | 124.3 |
| 13.1 to 15.7 | 1.5 | 12.7 | 40.0 | 61.8 | 92.7 | 88.2 |
| 15.7 to 18.3 | 1.4 | 16.4 | 43.1 | 74.3 | 114.1 | 91.3 |
| 18.3 to 20.9 | 1.8 | 24.2 | 64.7 | 112.0 | 164.0 | 121.9 |
| 20.9 to 23.5 | 1.5 | 21.0 | 55.0 | 99.1 | 134.3 | 94.4 |
| 23.5 to 26.2 | 1.9 | 21.1 | 56.4 | 94.3 | 141.4 | 89.8 |
| 26.2 to 28.8 | 1.5 | 13.7 | 37.5 | 57.5 | 93.7 | 55.2 |
| 28.8 to 31.4 | 1.6 | 13.6 | 35.9 | 58.9 | 90.0 | 51.9 |
| 31.4 to 34.0 | 1.6 | 11.7 | 31.1 | 52.2 | 81.2 | 44.5 |
| 34.0 to 36.6 | 1.9 | 11.9 | 31.0 | 55.9 | 84.2 | 44.8 |
| 36.6 to 39.2 | 1.3 | 6.6 | 18.6 | 32.6 | 50.0 | 25.7 |
| 39.2 to 41.9 | 0.5 | 3.3 | 8.9 | 14.6 | 22.6 | 11.5 |
| 41.9 to 44.5 | 0.7 | 5.4 | 16.1 | 25.9 | 39.8 | 19.7 |
| 44.5 to 47.1 | 0.7 | 5.1 | 13.4 | 23.8 | 35.7 | 17.3 |
| 47.1 to 49.7 | 0.8 | 5.8 | 16.6 | 27.1 | 39.8 | 19.5 |
| 49.7 to 52.3 | 1.5 | 10.1 | 26.5 | 44.7 | 70.5 | 31.8 |
| 52.3 to 54.9 | 2.1 | 10.8 | 31.2 | 51.3 | 83.0 | 36.8 |
| 54.9 to 57.6 | 1.6 | 7.7 | 21.7 | 34.8 | 57.3 | 25.3 |
| 57.6 to 60.2 | 1.0 | 4.8 | 13.2 | 21.7 | 35.9 | 15.4 |
| 60.2 to 62.8 | 0.1 | 0.2 | 0.8 | 1.6 | 2.8 | 1.1 |
| 62.8 to 65.4 | 0.3 | 1.6 | 4.5 | 7.7 | 11.3 | 4.9 |
| 65.4 to 68.0 | 0.5 | 2.0 | 5.8 | 10.1 | 15.7 | 6.5 |
| 68.0 to 70.6 | 0.9 | 4.6 | 17.5 | 23.9 | 45.6 | 18.2 |
| 70.6 to 73.3 | 0.4 | 2.3 | 8.8 | 12.9 | 23.0 | 9.1 |
| 73.3 to 75.9 | 0.2 | 0.9 | 3.1 | 4.6 | 8.4 | 3.2 |
| 75.9 to 78.5 | 0.7 | 3.7 | 13.4 | 20.4 | 34.4 | 14.0 |
| 78.5 to 81.1 | 0.4 | 2.2 | 8.7 | 14.2 | 22.4 | 9.5 |
| 81.1 to 83.7 | 0.6 | 3.5 | 11.8 | 17.9 | 30.4 | 12.7 |
| 83.7 to 86.3 | 0.4 | 2.7 | 9.2 | 14.5 | 24.7 | 9.8 |
| 86.3 to 89.0 | 0.1 | 0.5 | 1.6 | 2.5 | 4.8 | 1.7 |
| 117.7 to 120.3 | 0.1 | 1.4 | 2.5 | 6.1 | 7.5 | 3.5 |
| 120.3 to 123.0 | 0.1 | 1.6 | 2.5 | 6.4 | 7.3 | 3.6 |
| 123.0 to 125.6 | 0.2 | 1.9 | 3.2 | 7.2 | 9.5 | 4.3 |
| 125.6 to 128.2 | 0.9 | 4.4 | 9.2 | 21.1 | 28.2 | 12.0 |
| 128.2 to 130.8 | 0.3 | 1.1 | 2.6 | 5.6 | 7.1 | 3.2 |
| 130.8 to 133.4 | 0.9 | 3.2 | 7.8 | 16.3 | 23.1 | 9.8 |
| 133.4 to 136.0 | 0.3 | 1.9 | 3.5 | 8.8 | 10.5 | 4.7 |
| 136.0 to 138.7 | 0.2 | 1.5 | 2.4 | 6.0 | 7.1 | 3.2 |
| 138.7 to 141.3 | 0.1 | 1.1 | 1.7 | 4.9 | 5.6 | 2.5 |
| 141.3 to 143.9 | 0.1 | 0.8 | 1.3 | 3.2 | 3.5 | 1.7 |
| 143.9 to 146.5 | 0.2 | 1.6 | 2.2 | 6.5 | 8.2 | 3.6 |
| 146.5 to 149.1 | 0.1 | 1.2 | 1.7 | 4.2 | 5.1 | 2.3 |
| 149.1 to 151.7 | 0.0 | 0.0 | 0.0 | 0.1 | 0.1 | 0.1 |
| 154.4 to 157.0 | 0.2 | 1.9 | 2.4 | 7.2 | 8.8 | 3.8 |
| 157.0 to 159.6 | 0.1 | 1.2 | 2.0 | 5.9 | 6.2 | 2.9 |
| 159.6 to 162.2 | 0.0 | 0.6 | 0.6 | 1.8 | 2.3 | 1.0 |
| 162.2 to 164.8 | 0.0 | 0.2 | 0.3 | 1.0 | 1.1 | 0.5 |
| 164.8 to 167.4 | 0.0 | 0.0 | 0.1 | 0.1 | 0.1 | 0.0 |

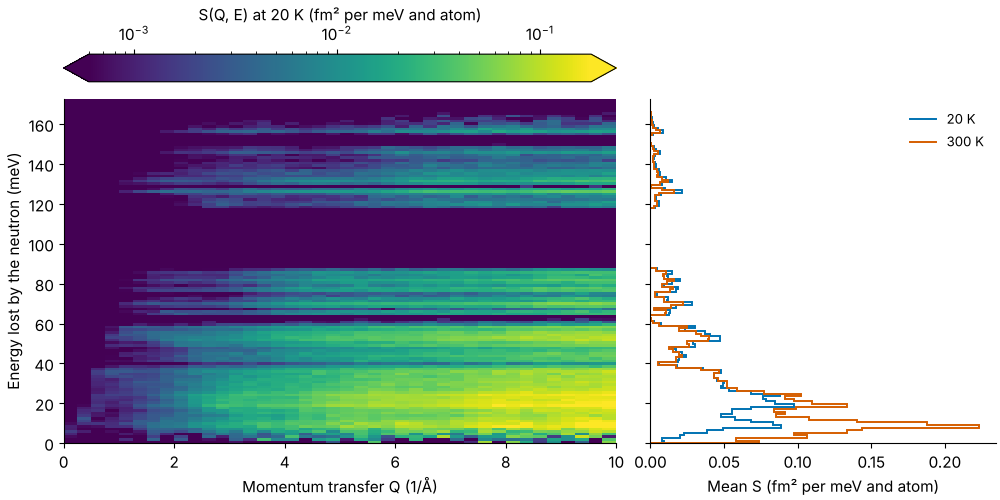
The coherent one-phonon scattering by a powder of S4 at 20 K (left, on a logarithmic scale), and its mean over Q from 2 to 10 1/Å at two temperatures (right). The speckle comes from sampling 100 vectors in each shell of Q.

These are the peaks of the mean spectrum at 20 K. A peak is a bin, 1.31 meV wide, that stands over three combined standard errors above the dip between it and any higher one. The search starts after the first bin that lies wholly above 0.1 THz, and at most the ten highest are listed.

| Energy (meV) | THz | S (fm² per meV and atom) | Standard error of S over ten batches of directions |
| --- | --- | --- | --- |
| 8.5 | 2.06 | 0.0887 | ±0.0019 |
| 19.0 | 4.59 | 0.0976 | ±0.0013 |
| 24.2 | 5.85 | 0.0881 | ±0.0018 |
| 36.0 | 8.70 | 0.0482 | ±0.0012 |
| 43.8 | 10.60 | 0.0243 | ±0.0005 |
| 53.0 | 12.81 | 0.0474 | ±0.0009 |
| 58.2 | 14.08 | 0.0304 | ±0.0005 |
| 70.0 | 16.92 | 0.0282 | ±0.0005 |
| 81.8 | 19.77 | 0.0201 | ±0.0004 |
| 126.2 | 30.52 | 0.0217 | ±0.0003 |

### Limits

As a test, six supercells were drawn from the harmonic phonons' own distribution of displacements, with zero-point motion. This is the rms force that the harmonic constants miss in them, as a share of the whole, at the first of 100, 300 and 600 K where it passes 40%. The test's supercell is smaller than the phonons', and has harmonic constants of its own. A large share need not shift an element's mean frequency much.

| T (K) | All atoms of S4 | O | Mg | P | Sb |
| --- | --- | --- | --- | --- | --- |
| 600 | 28% | 29% | 50% | 23% | 23% |

The bars cover the sampling alone. Incoherent scattering, absorption, scattering by several phonons and the modes' widths are left out, as is which Q and E an instrument can reach. For Mg in S4 50% of the rms force isn't harmonic at 600 K, so that element's motion is rough from there. No separate long-range electric term is added to the phonons, so the splitting of longitudinal from transverse optical modes is missing at Γ and rough near it.

## Powder patterns and thermal motion of polymorph S4

DFT here is VASP in r²SCAN+rVV10.

The phonons here are calculated in the learned interatomic potential that was used for the structure search.

A powder pattern is how a laboratory would recognise the phase. The lines' places follow from the cell by Bragg's law, λ = 2d sin θ, and their strengths from the structure factor F = Σ f·exp(−2π² g·U·g)·exp(2πi g·r), summed over the atoms. Here g is the reciprocal vector of length 1/d, r an atom's place, U its tensor of mean square displacements, and f its scattering strength. For X-rays f starts at the atomic number and falls with sin θ/λ, and for neutrons it's a fixed length, which doesn't grow with the atomic number. Both come from standard tables for neutral, natural atoms. The wavelength is set to λ = 1.5406 Å (copper Kα₁) throughout.

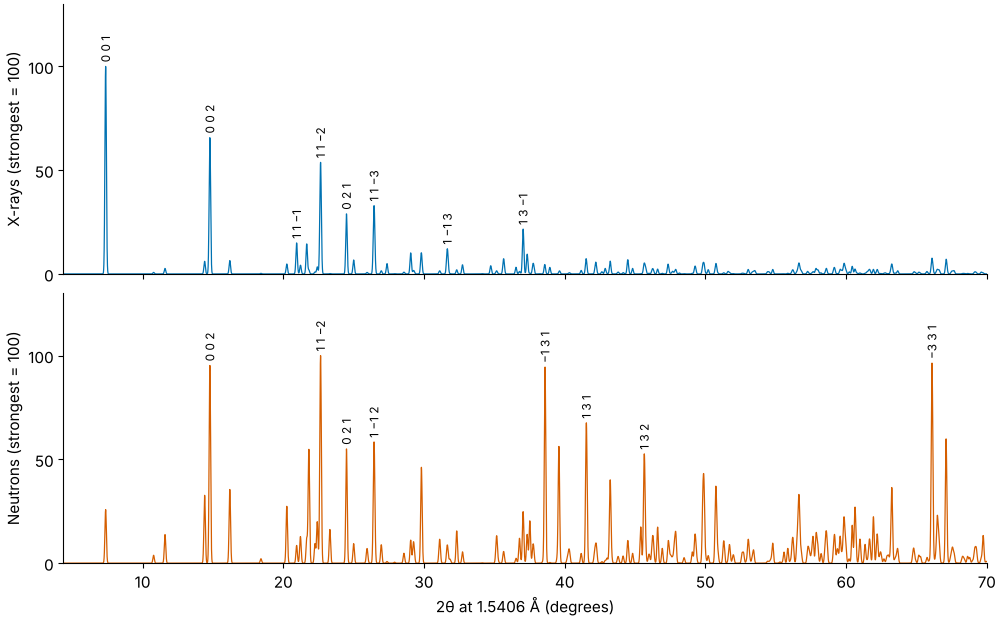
The calculated powder pattern of S4, for X-rays (top) and neutrons (bottom). Lines are given a full width of 0.12°, and some strong peaks are labelled, in the conventional cell of S4, by the reflection that adds the most at their top.

### Polymorph S4

DFT's static cell, in P1, has a = 4.900, b = 8.387 and c = 12.488 Å, with α = 103.0°, β = 101.2° and γ = 90.0°. The thermal strain comes from the learned potential's phonons in twelve strained cells. To first order it is the elastic compliance times Σ E·γ/V, where E is a mode's energy with its zero-point part, γ its Grüneisen tensor and V the volume. At 300 K that gives 0.29%, 0.40% and 0.42% along a, b and c. The cell then has a = 4.914, b = 8.420 and c = 12.540 Å, with α = 103.0°, β = 101.2° and γ = 90.0°, which is 1.1% larger in volume. The fractional coordinates are left as DFT's.

#### Thermal motion

An atom of mass m has U = Σ E·e·e*/(m·ω²), averaged over the mesh's wave vectors and summed over the branches, where E is a mode's energy with its zero-point part and e the atom's part of its eigenvector. These come from the learned potential's harmonic phonons, on a mesh of 12×8×6. A finite mesh misses a little of the longest waves' motion. At 300 K the distinct sites have the following, in Å², with B = 8π²U for the mean.

| Element and Wyckoff letter | x | y | z | Least U | Middle | Greatest | Mean U | B |
| --- | --- | --- | --- | --- | --- | --- | --- | --- |
| O a | 0.2927 | 0.8801 | 0.0878 | 0.0050 | 0.0071 | 0.0141 | 0.0087 | 0.69 |
| O a | 0.2287 | 0.1567 | 0.3707 | 0.0051 | 0.0088 | 0.0147 | 0.0095 | 0.75 |
| O a | 0.7852 | 0.1090 | 0.8944 | 0.0049 | 0.0071 | 0.0133 | 0.0084 | 0.67 |
| O a | 0.7364 | 0.2517 | 0.3714 | 0.0051 | 0.0088 | 0.0148 | 0.0096 | 0.76 |
| O a | 0.7659 | 0.0008 | 0.0901 | 0.0049 | 0.0069 | 0.0138 | 0.0085 | 0.67 |
| O a | 0.8197 | 0.4884 | 0.8981 | 0.0044 | 0.0068 | 0.0115 | 0.0076 | 0.60 |
| O a | 0.1593 | 0.3939 | 0.5101 | 0.0066 | 0.0095 | 0.0146 | 0.0102 | 0.81 |
| O a | 0.9151 | 0.5572 | 0.7260 | 0.0054 | 0.0116 | 0.0145 | 0.0105 | 0.83 |
| O a | 0.7123 | 0.7048 | 0.0855 | 0.0044 | 0.0068 | 0.0124 | 0.0079 | 0.62 |
| O a | 0.6663 | 0.9061 | 0.2585 | 0.0056 | 0.0129 | 0.0149 | 0.0112 | 0.88 |
| O a | 0.8763 | 0.7848 | 0.8934 | 0.0048 | 0.0069 | 0.0130 | 0.0082 | 0.65 |
| O a | 0.9450 | 0.1059 | 0.5095 | 0.0066 | 0.0095 | 0.0146 | 0.0103 | 0.81 |
| O a | 0.7950 | 0.3840 | 0.0930 | 0.0046 | 0.0067 | 0.0124 | 0.0079 | 0.62 |
| O a | 0.6425 | 0.5955 | 0.4767 | 0.0066 | 0.0094 | 0.0146 | 0.0102 | 0.81 |
| O a | 0.2919 | 0.6109 | 0.8972 | 0.0049 | 0.0068 | 0.0133 | 0.0083 | 0.66 |
| O a | 0.3567 | 0.7383 | 0.6151 | 0.0051 | 0.0089 | 0.0148 | 0.0096 | 0.76 |
| O a | 0.2629 | 0.5020 | 0.0864 | 0.0046 | 0.0069 | 0.0129 | 0.0081 | 0.64 |
| O a | 0.3134 | 0.9906 | 0.8951 | 0.0048 | 0.0070 | 0.0146 | 0.0088 | 0.69 |
| O a | 0.4294 | 0.8832 | 0.4766 | 0.0067 | 0.0095 | 0.0145 | 0.0102 | 0.81 |
| O a | 0.4002 | 0.0868 | 0.7264 | 0.0057 | 0.0123 | 0.0155 | 0.0111 | 0.88 |
| O a | 0.2036 | 0.2045 | 0.0902 | 0.0049 | 0.0071 | 0.0134 | 0.0084 | 0.67 |
| O a | 0.1855 | 0.4305 | 0.2602 | 0.0054 | 0.0122 | 0.0146 | 0.0107 | 0.85 |
| O a | 0.3741 | 0.2880 | 0.9020 | 0.0045 | 0.0071 | 0.0134 | 0.0084 | 0.66 |
| O a | 0.8503 | 0.8328 | 0.6161 | 0.0051 | 0.0089 | 0.0145 | 0.0095 | 0.75 |
| Mg a | 0.0268 | 0.5960 | 0.5947 | 0.0058 | 0.0073 | 0.0085 | 0.0072 | 0.57 |
| Mg a | 0.1601 | 0.9604 | 0.5945 | 0.0058 | 0.0073 | 0.0087 | 0.0073 | 0.57 |
| Mg a | 0.5594 | 0.0292 | 0.3917 | 0.0058 | 0.0073 | 0.0086 | 0.0072 | 0.57 |
| Mg a | 0.4265 | 0.3932 | 0.3918 | 0.0059 | 0.0072 | 0.0085 | 0.0072 | 0.57 |
| P a | 0.0181 | 0.2276 | 0.4420 | 0.0045 | 0.0055 | 0.0104 | 0.0068 | 0.54 |
| P a | 0.6103 | 0.8755 | 0.1345 | 0.0043 | 0.0047 | 0.0060 | 0.0050 | 0.40 |
| P a | 0.9738 | 0.6095 | 0.8501 | 0.0043 | 0.0047 | 0.0055 | 0.0049 | 0.38 |
| P a | 0.5691 | 0.7620 | 0.5446 | 0.0045 | 0.0054 | 0.0104 | 0.0068 | 0.53 |
| P a | 0.1139 | 0.3808 | 0.1361 | 0.0044 | 0.0046 | 0.0055 | 0.0048 | 0.38 |
| P a | 0.4672 | 0.1162 | 0.8503 | 0.0042 | 0.0049 | 0.0059 | 0.0050 | 0.40 |
| Sb a | 0.5441 | 0.4961 | 0.9937 | 0.0035 | 0.0037 | 0.0055 | 0.0042 | 0.33 |
| Sb a | 0.0382 | 0.9949 | 0.9919 | 0.0036 | 0.0037 | 0.0071 | 0.0048 | 0.38 |

| T (K) | Mean U of O | Mean U of Mg | Mean U of P | Mean U of Sb |
| --- | --- | --- | --- | --- |
| 0 | 0.0033 | 0.0026 | 0.0016 | 0.0009 |
| 100 | 0.0044 | 0.0035 | 0.0025 | 0.0017 |
| 200 | 0.0067 | 0.0052 | 0.0039 | 0.0031 |
| 300 | 0.0093 | 0.0072 | 0.0055 | 0.0045 |
| 400 | 0.0119 | 0.0093 | 0.0072 | 0.0060 |
| 600 | 0.0174 | 0.0137 | 0.0106 | 0.0089 |
| 900 | 0.0258 | 0.0203 | 0.0157 | 0.0133 |

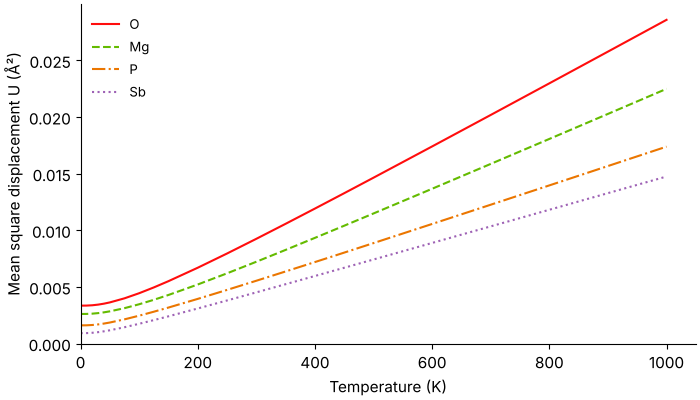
The harmonic mean square displacement along one direction in S4, averaged over directions and over each element's atoms. What remains at 0 K is zero-point motion.

#### The strongest X-ray line, worked through

For 0 0 1, d = 11.9755 Å, so 2θ = 7.38° and sin θ/λ = 0.0418 per Å. Each element's sum is over its atoms in the calculated cell of 36, and holds their phases and thermal factors.

| Element | f (electrons) | Sum, real part | Imaginary part |
| --- | --- | --- | --- |
| O | 7.86 | 2.600 | −0.140 |
| Mg | 11.65 | −3.209 | 0.137 |
| P | 14.62 | 0.603 | −0.034 |
| Sb | 50.23 | 1.996 | −0.091 |

Adding f times each sum gives |F| = 92.3 electrons. The line's strength is |F|² times the number of equivalent reflections, 2, times the Lorentz and polarisation factor (1 + cos²2θ)/(sin²θ·cos θ) = 480.4. Neutrons have the same form without the factor 1 + cos²2θ.

#### Lines

From 2θ = 3.1° to 70°, 316 distinct reflections reach 1% of the strongest for X-rays or for neutrons. These are the 150 strongest. Reflections that overlap are listed apart.

| h k l | d (Å) | 2θ (°) | Equivalents | X-ray F (electrons) | X-ray strength (strongest = 100) | Neutron F (fm) | Neutron strength (strongest = 100) |
| --- | --- | --- | --- | --- | --- | --- | --- |
| 0 0 1 | 11.9755 | 7.38 | 2 | 92.3 | 100.0 | 12.1 | 27.0 |
| 0 1 −1 | 7.6252 | 11.60 | 2 | 23.7 | 2.7 | 13.9 | 14.5 |
| 0 1 1 | 6.1413 | 14.41 | 2 | 44.8 | 6.1 | 26.4 | 34.3 |
| 0 0 2 | 5.9877 | 14.78 | 2 | 151.0 | 65.8 | 46.3 | 100.0 |
| 0 1 −2 | 5.4669 | 16.20 | 2 | 52.0 | 6.5 | 30.9 | 37.2 |
| 0 1 2 | 4.3815 | 20.25 | 2 | 56.3 | 4.8 | 33.8 | 28.7 |
| 1 −1 0 | 4.2385 | 20.94 | 2 | 73.2 | 7.5 | 13.8 | 4.5 |
| 1 1 −1 | 4.2355 | 20.96 | 2 | 73.3 | 7.6 | 13.9 | 4.5 |
| 1 0 1 | 4.1884 | 21.20 | 2 | 23.8 | 0.8 | 14.3 | 4.7 |
| 1 0 −2 | 4.1818 | 21.23 | 2 | 22.1 | 0.7 | 14.0 | 4.5 |
| 0 2 −1 | 4.1815 | 21.23 | 2 | 46.0 | 2.9 | 14.6 | 4.9 |
| 0 2 0 | 4.0984 | 21.67 | 2 | 104.9 | 14.5 | 23.6 | 12.3 |
| 1 1 0 | 4.0709 | 21.81 | 2 | 27.0 | 0.9 | 36.3 | 28.6 |
| −1 1 1 | 4.0696 | 21.82 | 2 | 26.8 | 0.9 | 36.5 | 28.9 |
| 0 0 3 | 3.9918 | 22.25 | 2 | 27.2 | 0.9 | 21.6 | 9.8 |
| 0 1 −3 | 3.9632 | 22.42 | 2 | 52.8 | 3.4 | 31.8 | 20.9 |
| 1 −1 1 | 3.9256 | 22.63 | 2 | 154.0 | 28.5 | 52.3 | 55.4 |
| 1 1 −2 | 3.9196 | 22.67 | 2 | 154.7 | 28.6 | 52.6 | 56.0 |
| 0 2 −2 | 3.8126 | 23.31 | 2 | 12.8 | 0.2 | 29.8 | 17.0 |
| 0 2 1 | 3.6316 | 24.49 | 2 | 168.7 | 29.0 | 57.6 | 57.8 |
| 1 1 1 | 3.5604 | 24.99 | 2 | 59.3 | 3.4 | 17.6 | 5.2 |
| −1 1 2 | 3.5569 | 25.01 | 2 | 59.9 | 3.5 | 17.3 | 5.0 |
| 1 0 −3 | 3.4272 | 25.98 | 2 | 22.4 | 0.5 | 16.4 | 4.2 |
| 1 −1 2 | 3.3697 | 26.43 | 2 | 146.8 | 18.7 | 48.4 | 35.2 |
| 1 1 −3 | 3.3636 | 26.48 | 2 | 145.4 | 18.2 | 47.3 | 33.6 |
| 0 1 3 | 3.3039 | 26.97 | 2 | 42.8 | 1.5 | 25.4 | 9.3 |
| 0 2 −3 | 3.2557 | 27.37 | 2 | 78.7 | 5.0 | 7.7 | 0.8 |
| 0 2 2 | 3.0707 | 29.06 | 2 | 119.6 | 10.1 | 30.4 | 11.6 |
| −1 2 1 | 3.0521 | 29.24 | 2 | 29.7 | 0.6 | 18.2 | 4.1 |
| 0 1 −4 | 3.0455 | 29.30 | 2 | 36.5 | 0.9 | 20.6 | 5.2 |
| 1 1 2 | 2.9964 | 29.79 | 2 | 89.0 | 5.3 | 24.7 | 7.3 |
| 0 0 4 | 2.9939 | 29.82 | 2 | 12.6 | 0.1 | 53.6 | 34.3 |
| −1 1 3 | 2.9927 | 29.83 | 2 | 90.7 | 5.5 | 25.8 | 8.0 |
| 1 −2 2 | 2.8741 | 31.09 | 2 | 36.4 | 0.8 | 24.7 | 6.7 |
| 1 2 −3 | 2.8700 | 31.14 | 2 | 37.3 | 0.9 | 24.4 | 6.6 |
| 1 −1 3 | 2.8263 | 31.63 | 2 | 110.2 | 7.2 | 22.6 | 5.5 |
| 1 1 −4 | 2.8214 | 31.69 | 2 | 109.2 | 7.0 | 22.2 | 5.3 |
| 1 2 1 | 2.7678 | 32.32 | 2 | 43.4 | 1.1 | 28.2 | 8.2 |
| −1 2 2 | 2.7664 | 32.34 | 2 | 41.3 | 1.0 | 28.5 | 8.4 |
| 0 2 −4 | 2.7334 | 32.74 | 2 | 89.4 | 4.4 | 20.0 | 4.0 |
| 1 −2 3 | 2.5522 | 35.13 | 2 | 42.8 | 0.9 | 28.8 | 7.3 |
| 1 2 −4 | 2.5484 | 35.19 | 2 | 43.0 | 0.9 | 31.3 | 8.6 |
| 1 1 3 | 2.5173 | 35.64 | 2 | 94.0 | 4.0 | 19.5 | 3.3 |
| −1 1 4 | 2.5141 | 35.68 | 2 | 95.1 | 4.1 | 19.6 | 3.3 |
| 1 2 2 | 2.4421 | 36.77 | 2 | 37.3 | 0.6 | 28.8 | 6.7 |
| −1 2 3 | 2.4402 | 36.80 | 2 | 39.7 | 0.7 | 28.1 | 6.4 |
| 1 −3 1 | 2.4256 | 37.03 | 2 | 128.3 | 6.9 | 37.5 | 11.3 |
| 1 3 −1 | 2.4241 | 37.06 | 2 | 129.4 | 7.0 | 40.0 | 12.8 |
| 1 3 −2 | 2.4239 | 37.06 | 2 | 101.7 | 4.3 | 13.7 | 1.5 |
| 2 0 0 | 2.4079 | 37.31 | 2 | 76.7 | 2.4 | 24.7 | 4.8 |
| 2 0 −2 | 2.4062 | 37.34 | 2 | 133.7 | 7.4 | 35.9 | 10.2 |
| 0 0 5 | 2.3951 | 37.52 | 2 | 28.9 | 0.3 | 52.3 | 21.4 |
| 1 −1 4 | 2.3820 | 37.74 | 2 | 89.6 | 3.2 | 28.8 | 6.4 |
| 1 1 −5 | 2.3782 | 37.80 | 2 | 86.2 | 3.0 | 26.2 | 5.3 |
| −1 3 1 | 2.3307 | 38.60 | 2 | 20.9 | 0.2 | 83.0 | 51.1 |
| 1 3 −3 | 2.3301 | 38.61 | 2 | 19.7 | 0.1 | 80.8 | 48.4 |
| 2 0 1 | 2.2746 | 39.59 | 2 | 29.9 | 0.3 | 90.9 | 58.6 |
| 1 −2 4 | 2.2365 | 40.29 | 2 | 31.8 | 0.4 | 25.6 | 4.5 |
| 0 2 4 | 2.1907 | 41.17 | 2 | 71.4 | 1.7 | 27.2 | 4.9 |
| 1 −3 3 | 2.1738 | 41.51 | 2 | 107.9 | 3.8 | 58.1 | 22.0 |
| 1 3 1 | 2.1721 | 41.54 | 2 | 108.6 | 3.8 | 60.2 | 23.6 |
| −1 3 2 | 2.1715 | 41.55 | 2 | 15.7 | 0.1 | 46.2 | 13.9 |
| 1 3 −4 | 2.1713 | 41.56 | 2 | 15.1 | 0.1 | 48.2 | 15.1 |
| 2 0 −4 | 2.0909 | 43.23 | 2 | 118.4 | 4.2 | 78.7 | 37.6 |
| 0 4 −3 | 2.0203 | 44.83 | 2 | 98.8 | 2.7 | 29.5 | 5.0 |
| 0 0 6 | 1.9959 | 45.40 | 2 | 15.3 | 0.1 | 57.3 | 18.3 |
| 1 −3 4 | 1.9866 | 45.63 | 2 | 96.3 | 2.4 | 64.0 | 22.6 |
| 1 3 2 | 1.9852 | 45.66 | 2 | 95.0 | 2.4 | 62.6 | 21.6 |
| 1 3 −5 | 1.9843 | 45.69 | 2 | 27.7 | 0.2 | 39.2 | 8.5 |
| −1 3 3 | 1.9842 | 45.69 | 2 | 29.7 | 0.2 | 36.4 | 7.3 |
| 0 2 −6 | 1.9816 | 45.75 | 2 | 100.3 | 2.6 | 31.9 | 5.6 |
| 2 −2 2 | 1.9628 | 46.21 | 2 | 80.1 | 1.6 | 39.1 | 8.3 |
| 2 2 −4 | 1.9598 | 46.29 | 2 | 78.8 | 1.6 | 37.9 | 7.8 |
| 0 4 1 | 1.9472 | 46.61 | 2 | 96.3 | 2.3 | 58.5 | 18.2 |
| 1 −4 1 | 1.9347 | 46.92 | 2 | 26.9 | 0.2 | 28.2 | 4.2 |
| 1 4 −1 | 1.9173 | 47.38 | 2 | 28.5 | 0.2 | 28.8 | 4.3 |
| 1 4 −3 | 1.9009 | 47.81 | 2 | 30.1 | 0.2 | 29.3 | 4.4 |
| 2 0 −5 | 1.8977 | 47.90 | 2 | 93.4 | 2.1 | 52.6 | 14.0 |
| 1 1 5 | 1.8489 | 49.24 | 2 | 100.0 | 2.2 | 39.6 | 7.6 |
| −1 1 6 | 1.8469 | 49.30 | 2 | 98.4 | 2.1 | 37.7 | 6.9 |
| 2 −2 3 | 1.8290 | 49.82 | 2 | 132.6 | 3.8 | 72.0 | 24.7 |
| 2 2 −5 | 1.8258 | 49.91 | 2 | 133.5 | 3.8 | 72.4 | 24.9 |
| 1 −3 5 | 1.7987 | 50.71 | 2 | 95.0 | 1.9 | 59.7 | 16.5 |
| 1 3 3 | 1.7975 | 50.75 | 2 | 96.1 | 1.9 | 59.3 | 16.2 |
| 1 3 −6 | 1.7966 | 50.78 | 2 | 66.1 | 0.9 | 31.6 | 4.6 |
| −1 3 4 | 1.7965 | 50.78 | 2 | 69.8 | 1.0 | 33.1 | 5.0 |
| −2 1 5 | 1.7927 | 50.90 | 2 | 37.6 | 0.3 | 31.8 | 4.6 |
| 2 2 2 | 1.7802 | 51.28 | 2 | 39.7 | 0.3 | 38.1 | 6.6 |
| −2 2 4 | 1.7784 | 51.33 | 2 | 39.7 | 0.3 | 37.8 | 6.5 |
| 2 −1 4 | 1.7384 | 52.61 | 2 | 40.7 | 0.3 | 32.8 | 4.7 |
| 2 1 −6 | 1.7351 | 52.71 | 2 | 38.8 | 0.3 | 33.5 | 4.9 |
| 0 2 −7 | 1.7252 | 53.04 | 2 | 97.2 | 1.8 | 44.3 | 8.4 |
| 2 0 −6 | 1.7136 | 53.43 | 2 | 75.5 | 1.0 | 38.6 | 6.3 |
| 0 4 3 | 1.6742 | 54.79 | 2 | 111.1 | 2.1 | 49.1 | 9.8 |
| 0 2 6 | 1.6519 | 55.59 | 2 | 21.2 | 0.1 | 37.4 | 5.6 |
| 1 4 2 | 1.6449 | 55.85 | 2 | 33.5 | 0.2 | 32.0 | 4.0 |
| 2 2 3 | 1.6362 | 56.17 | 2 | 89.1 | 1.3 | 46.3 | 8.4 |
| −2 2 5 | 1.6343 | 56.24 | 2 | 88.6 | 1.3 | 45.9 | 8.2 |
| 2 1 4 | 1.6275 | 56.50 | 2 | 41.6 | 0.3 | 39.6 | 6.1 |
| −2 1 6 | 1.6250 | 56.59 | 2 | 35.8 | 0.2 | 35.3 | 4.8 |
| 1 −3 6 | 1.6250 | 56.59 | 2 | 91.2 | 1.3 | 42.3 | 6.9 |
| 1 3 4 | 1.6239 | 56.63 | 2 | 89.9 | 1.3 | 40.6 | 6.4 |
| 1 3 −7 | 1.6232 | 56.66 | 2 | 99.2 | 1.6 | 52.7 | 10.7 |
| −1 3 5 | 1.6229 | 56.67 | 2 | 103.2 | 1.7 | 56.1 | 12.1 |
| 1 1 6 | 1.6205 | 56.76 | 2 | 80.2 | 1.0 | 33.5 | 4.3 |
| 0 5 −4 | 1.6003 | 57.55 | 2 | 42.2 | 0.3 | 33.4 | 4.2 |
| 3 1 −1 | 1.5981 | 57.63 | 2 | 26.1 | 0.1 | 34.6 | 4.5 |
| 2 −4 0 | 1.5974 | 57.66 | 2 | 22.8 | 0.1 | 46.4 | 8.1 |
| 1 −5 1 | 1.5929 | 57.84 | 2 | 77.5 | 0.9 | 34.4 | 4.4 |
| 2 4 −3 | 1.5917 | 57.89 | 2 | 87.7 | 1.2 | 51.9 | 10.0 |
| 3 −1 0 | 1.5892 | 57.99 | 2 | 93.4 | 1.3 | 46.7 | 8.1 |
| 0 5 1 | 1.5765 | 58.50 | 2 | 42.6 | 0.3 | 34.6 | 4.4 |
| 2 −1 5 | 1.5755 | 58.54 | 2 | 31.9 | 0.2 | 36.3 | 4.8 |
| 1 −5 0 | 1.5743 | 58.59 | 2 | 95.1 | 1.3 | 40.4 | 6.0 |
| 2 1 −7 | 1.5727 | 58.66 | 2 | 33.7 | 0.2 | 34.7 | 4.4 |
| 2 −4 2 | 1.5614 | 59.12 | 2 | 104.6 | 1.6 | 33.5 | 4.1 |
| 2 4 −4 | 1.5597 | 59.19 | 2 | 120.6 | 2.1 | 57.3 | 11.8 |
| 1 −1 7 | 1.5558 | 59.35 | 2 | 22.2 | 0.1 | 37.3 | 5.0 |
| 1 1 −8 | 1.5541 | 59.43 | 2 | 23.5 | 0.1 | 34.9 | 4.4 |
| 2 0 5 | 1.5506 | 59.58 | 2 | 120.8 | 2.1 | 61.2 | 13.4 |
| 3 −1 1 | 1.5449 | 59.82 | 2 | 125.3 | 2.2 | 54.6 | 10.6 |
| 2 −2 5 | 1.5439 | 59.86 | 2 | 111.8 | 1.8 | 50.2 | 8.9 |
| 3 1 −4 | 1.5431 | 59.89 | 2 | 120.7 | 2.1 | 47.1 | 7.9 |
| 2 2 −7 | 1.5411 | 59.98 | 2 | 111.1 | 1.7 | 49.5 | 8.7 |
| −1 5 1 | 1.5306 | 60.43 | 2 | 116.0 | 1.9 | 54.2 | 10.3 |
| 1 5 0 | 1.5305 | 60.44 | 2 | 113.7 | 1.8 | 50.3 | 8.9 |
| −3 2 1 | 1.5266 | 60.61 | 2 | 42.5 | 0.2 | 49.3 | 8.4 |
| 2 4 0 | 1.5262 | 60.63 | 2 | 82.0 | 0.9 | 38.6 | 5.2 |
| 3 2 −2 | 1.5260 | 60.63 | 2 | 40.6 | 0.2 | 47.3 | 7.8 |
| 3 −2 0 | 1.5187 | 60.96 | 2 | 35.8 | 0.2 | 42.6 | 6.3 |
| 3 2 −3 | 1.5175 | 61.01 | 2 | 36.9 | 0.2 | 44.4 | 6.8 |
| 3 2 −1 | 1.5100 | 61.34 | 2 | 32.9 | 0.1 | 38.2 | 5.0 |
| −3 2 2 | 1.5099 | 61.35 | 2 | 30.7 | 0.1 | 36.1 | 4.5 |
| 3 1 1 | 1.5036 | 61.64 | 2 | 99.1 | 1.3 | 47.4 | 7.6 |
| −3 1 4 | 1.5021 | 61.70 | 2 | 98.4 | 1.3 | 45.9 | 7.1 |
| 0 0 8 | 1.4969 | 61.94 | 2 | 116.4 | 1.8 | 78.8 | 20.9 |
| 1 −5 4 | 1.4914 | 62.19 | 2 | 88.2 | 1.0 | 45.6 | 7.0 |
| 1 5 −5 | 1.4904 | 62.24 | 2 | 87.4 | 1.0 | 45.1 | 6.8 |
| 1 3 −8 | 1.4692 | 63.24 | 2 | 117.7 | 1.7 | 72.4 | 17.1 |
| −1 3 6 | 1.4689 | 63.25 | 2 | 118.9 | 1.8 | 73.4 | 17.6 |
| 3 −3 0 | 1.4128 | 66.08 | 2 | 128.2 | 1.9 | 92.4 | 26.2 |
| −3 3 1 | 1.4126 | 66.09 | 2 | 130.6 | 1.9 | 95.1 | 27.7 |
| 3 3 −2 | 1.4120 | 66.12 | 2 | 129.7 | 1.9 | 93.9 | 27.0 |
| 3 3 −3 | 1.4118 | 66.13 | 2 | 129.4 | 1.9 | 93.9 | 27.0 |
| 0 4 5 | 1.4063 | 66.42 | 2 | 82.0 | 0.8 | 37.6 | 4.3 |
| 2 0 6 | 1.4052 | 66.49 | 2 | 114.4 | 1.5 | 81.2 | 20.1 |
| 0 6 −2 | 1.4033 | 66.59 | 2 | 90.3 | 0.9 | 59.8 | 10.9 |
| 0 6 −3 | 1.3938 | 67.10 | 2 | 144.4 | 2.3 | 98.3 | 29.0 |
| 0 6 −1 | 1.3937 | 67.11 | 2 | 137.1 | 2.1 | 88.8 | 23.7 |
| 1 1 −9 | 1.3854 | 67.56 | 2 | 91.6 | 0.9 | 38.5 | 4.4 |

### Limits

As a test, six supercells were drawn from the harmonic phonons' own distribution of displacements, with zero-point motion. This is the rms force that the harmonic constants miss in them, as a share of the whole, at the first of 100, 300 and 600 K where it passes 40%. The test's supercell is smaller than the phonons', and has harmonic constants of its own. A large share need not shift an element's mean frequency much.

| T (K) | All atoms of S4 | O | Mg | P | Sb |
| --- | --- | --- | --- | --- | --- |
| 600 | 28% | 29% | 50% | 23% | 23% |

Texture, absorption, anomalous scattering and diffuse scattering are left out. For Mg in S4 50% of the rms force isn't harmonic at 600 K, so that element's motion is rough from there. No separate long-range electric term is added to the phonons, so the splitting of longitudinal from transverse optical modes is missing at Γ and rough near it.

## Local structure and the atoms' vibrations of polymorph S4

The phonons here are calculated in the learned interatomic potential that was used for the structure search.

Total scattering and X-ray absorption fine structure see distances between atoms, blurred by vibration. Neighbours tend to move together, so the blur is less than their separate motions would give. For two atoms joined by the unit vector d, the mean square relative displacement is σ² = d·U₁·d + d·U₂·d − 2⟨(d·u₁)(d·u₂)⟩, where U is an atom's own mean square displacement and the last term is summed over all the phonons with their phases.

### Polymorph S4

The phonons are the learned potential's, from a supercell of 2592 atoms and a mesh of 12×8×6 wave vectors. Distances are those of its static structure, with no thermal expansion.

#### Near contacts

Each row is a set of contacts that symmetry makes equal, in the first shell of its two elements. Two elements are listed if their shortest distance is within 1.25 times the larger of their nearest-neighbour distances. A shell ends at the widest gap in their distances that begins within 1.35 times the shortest. σ² is in Å². The last column is the share of the two atoms' separate motion at 300 K that their moving together removes.

| Pair | Length (Å) | In the primitive cell | σ² at 20 K | σ² at 100 K | σ² at 200 K | σ² at 300 K | σ² at 450 K | σ² at 600 K | Correlation |
| --- | --- | --- | --- | --- | --- | --- | --- | --- | --- |
| Mg–O | 1.918 | 1 | 0.0029 | 0.0029 | 0.0032 | 0.0036 | 0.0046 | 0.0056 | 72% |
| Mg–O | 1.920 | 1 | 0.0029 | 0.0029 | 0.0032 | 0.0037 | 0.0046 | 0.0056 | 72% |
| Mg–O | 1.920 | 1 | 0.0029 | 0.0029 | 0.0032 | 0.0037 | 0.0046 | 0.0056 | 72% |
| Mg–O | 1.921 | 1 | 0.0029 | 0.0029 | 0.0032 | 0.0037 | 0.0046 | 0.0057 | 72% |
| Mg–O | 1.948 | 1 | 0.0032 | 0.0032 | 0.0035 | 0.0041 | 0.0052 | 0.0064 | 68% |
| Mg–O | 1.948 | 1 | 0.0031 | 0.0032 | 0.0035 | 0.0041 | 0.0052 | 0.0064 | 68% |
| Mg–O | 1.950 | 1 | 0.0032 | 0.0032 | 0.0035 | 0.0041 | 0.0052 | 0.0065 | 67% |
| Mg–O | 1.950 | 1 | 0.0032 | 0.0032 | 0.0035 | 0.0041 | 0.0052 | 0.0065 | 67% |
| Mg–O | 1.964 | 1 | 0.0032 | 0.0033 | 0.0037 | 0.0043 | 0.0055 | 0.0068 | 72% |
| Mg–O | 1.965 | 1 | 0.0032 | 0.0033 | 0.0037 | 0.0043 | 0.0055 | 0.0069 | 72% |
| Mg–O | 1.965 | 1 | 0.0032 | 0.0033 | 0.0037 | 0.0043 | 0.0055 | 0.0069 | 71% |
| Mg–O | 1.965 | 1 | 0.0032 | 0.0033 | 0.0037 | 0.0043 | 0.0055 | 0.0069 | 72% |
| Mg–O | 2.134 | 1 | 0.0051 | 0.0055 | 0.0070 | 0.0091 | 0.0126 | 0.0163 | 44% |
| Mg–O | 2.135 | 1 | 0.0051 | 0.0055 | 0.0071 | 0.0092 | 0.0127 | 0.0164 | 44% |
| Mg–O | 2.137 | 1 | 0.0051 | 0.0056 | 0.0071 | 0.0092 | 0.0128 | 0.0166 | 43% |
| Mg–O | 2.139 | 1 | 0.0051 | 0.0056 | 0.0072 | 0.0093 | 0.0129 | 0.0167 | 43% |
| Mg–O | 2.174 | 1 | 0.0058 | 0.0064 | 0.0086 | 0.0114 | 0.0160 | 0.0208 | 41% |
| Mg–O | 2.174 | 1 | 0.0058 | 0.0064 | 0.0086 | 0.0114 | 0.0160 | 0.0209 | 41% |
| Mg–O | 2.174 | 1 | 0.0058 | 0.0064 | 0.0086 | 0.0114 | 0.0160 | 0.0208 | 41% |
| Mg–O | 2.177 | 1 | 0.0059 | 0.0065 | 0.0087 | 0.0116 | 0.0163 | 0.0213 | 40% |
| P–O | 1.476 | 1 | 0.0013 | 0.0013 | 0.0013 | 0.0013 | 0.0014 | 0.0015 | 89% |
| P–O | 1.476 | 1 | 0.0013 | 0.0013 | 0.0013 | 0.0013 | 0.0014 | 0.0015 | 89% |
| P–O | 1.477 | 1 | 0.0013 | 0.0013 | 0.0013 | 0.0013 | 0.0014 | 0.0015 | 88% |
| P–O | 1.477 | 1 | 0.0013 | 0.0013 | 0.0013 | 0.0013 | 0.0014 | 0.0015 | 88% |
| P–O | 1.522 | 1 | 0.0015 | 0.0015 | 0.0015 | 0.0015 | 0.0016 | 0.0017 | 88% |
| P–O | 1.522 | 1 | 0.0014 | 0.0015 | 0.0015 | 0.0015 | 0.0016 | 0.0017 | 89% |
| P–O | 1.522 | 1 | 0.0015 | 0.0015 | 0.0015 | 0.0015 | 0.0016 | 0.0017 | 88% |
| P–O | 1.523 | 1 | 0.0015 | 0.0015 | 0.0015 | 0.0015 | 0.0016 | 0.0017 | 88% |
| P–O | 1.539 | 1 | 0.0015 | 0.0015 | 0.0016 | 0.0016 | 0.0017 | 0.0019 | 88% |
| P–O | 1.539 | 1 | 0.0015 | 0.0015 | 0.0016 | 0.0016 | 0.0017 | 0.0019 | 88% |
| P–O | 1.539 | 1 | 0.0015 | 0.0015 | 0.0016 | 0.0016 | 0.0017 | 0.0019 | 88% |
| P–O | 1.539 | 1 | 0.0015 | 0.0015 | 0.0016 | 0.0016 | 0.0017 | 0.0019 | 88% |
| P–O | 1.545 | 1 | 0.0016 | 0.0016 | 0.0016 | 0.0016 | 0.0018 | 0.0020 | 83% |
| P–O | 1.546 | 1 | 0.0016 | 0.0016 | 0.0016 | 0.0016 | 0.0018 | 0.0020 | 82% |
| P–O | 1.548 | 1 | 0.0016 | 0.0016 | 0.0016 | 0.0017 | 0.0018 | 0.0020 | 82% |
| P–O | 1.548 | 1 | 0.0016 | 0.0016 | 0.0016 | 0.0017 | 0.0018 | 0.0020 | 83% |
| P–O | 1.549 | 1 | 0.0016 | 0.0016 | 0.0016 | 0.0017 | 0.0018 | 0.0020 | 82% |
| P–O | 1.549 | 1 | 0.0016 | 0.0016 | 0.0016 | 0.0017 | 0.0018 | 0.0020 | 84% |
| P–O | 1.550 | 1 | 0.0016 | 0.0016 | 0.0016 | 0.0017 | 0.0018 | 0.0020 | 84% |
| P–O | 1.550 | 1 | 0.0016 | 0.0016 | 0.0016 | 0.0017 | 0.0018 | 0.0020 | 83% |
| P–O | 1.550 | 1 | 0.0016 | 0.0016 | 0.0016 | 0.0017 | 0.0018 | 0.0020 | 84% |
| P–O | 1.551 | 1 | 0.0016 | 0.0016 | 0.0016 | 0.0017 | 0.0018 | 0.0020 | 83% |
| P–O | 1.553 | 1 | 0.0016 | 0.0016 | 0.0016 | 0.0017 | 0.0018 | 0.0021 | 83% |
| P–O | 1.553 | 1 | 0.0016 | 0.0016 | 0.0016 | 0.0017 | 0.0018 | 0.0021 | 83% |
| Sb–O | 1.928 | 1 | 0.0017 | 0.0017 | 0.0018 | 0.0020 | 0.0025 | 0.0030 | 77% |
| Sb–O | 1.929 | 1 | 0.0017 | 0.0017 | 0.0018 | 0.0020 | 0.0025 | 0.0030 | 77% |
| Sb–O | 1.940 | 1 | 0.0017 | 0.0018 | 0.0019 | 0.0021 | 0.0026 | 0.0032 | 77% |
| Sb–O | 1.942 | 1 | 0.0018 | 0.0018 | 0.0019 | 0.0021 | 0.0026 | 0.0032 | 78% |
| Sb–O | 1.943 | 1 | 0.0018 | 0.0018 | 0.0019 | 0.0022 | 0.0027 | 0.0032 | 80% |
| Sb–O | 1.943 | 1 | 0.0017 | 0.0018 | 0.0019 | 0.0021 | 0.0026 | 0.0032 | 77% |
| Sb–O | 1.946 | 1 | 0.0018 | 0.0018 | 0.0019 | 0.0022 | 0.0027 | 0.0032 | 78% |
| Sb–O | 1.947 | 1 | 0.0018 | 0.0018 | 0.0019 | 0.0022 | 0.0027 | 0.0033 | 80% |
| Sb–O | 1.951 | 1 | 0.0018 | 0.0018 | 0.0020 | 0.0022 | 0.0027 | 0.0033 | 79% |
| Sb–O | 1.951 | 1 | 0.0018 | 0.0018 | 0.0020 | 0.0022 | 0.0028 | 0.0034 | 79% |
| Sb–O | 1.952 | 1 | 0.0018 | 0.0018 | 0.0020 | 0.0022 | 0.0028 | 0.0034 | 79% |
| Sb–O | 1.952 | 1 | 0.0018 | 0.0018 | 0.0020 | 0.0022 | 0.0028 | 0.0034 | 78% |

Where a shell is narrow, a measurement sees its thermal σ² and the static variance of its lengths added together. By kind, and split at any gap of over 0.2 Å, these are:

| Pair | Contacts in the primitive cell | Mean length (Å) | Static variance (Å²) | Thermal σ² at 20 K (Å²) | At 300 K | Range of lengths (Å) | Range of σ² at 300 K |
| --- | --- | --- | --- | --- | --- | --- | --- |
| Mg–O | 20 | 2.029 | 0.0110 | 0.0040 | 0.0065 | 1.918 to 2.177 | 0.0036 to 0.0116 |
| P–O | 24 | 1.531 | 0.0007 | 0.0015 | 0.0016 | 1.476 to 1.553 | 0.0013 to 0.0017 |
| Sb–O | 12 | 1.944 | 0.0001 | 0.0018 | 0.0022 | 1.928 to 1.952 | 0.0020 to 0.0022 |

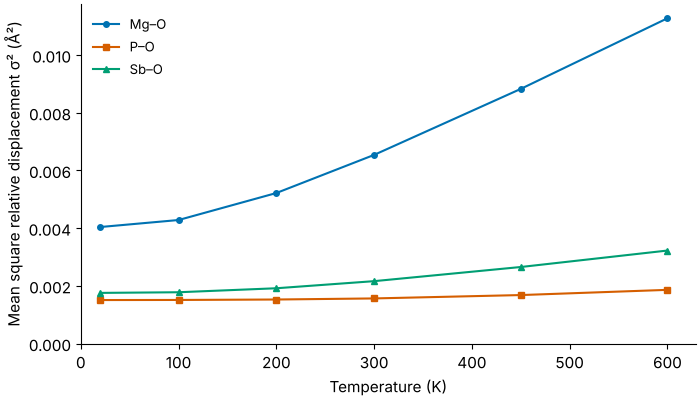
The mean σ² of each kind of near contact in S4. A stiff bond has a small value that rises slowly.

#### Pair distribution

Every pair within 13.5 Å adds a Gaussian of variance σ² at its distance. With ρᵢⱼ(r) the pairs of two elements per Å and per atom, each counted from both of its atoms, ρ the atoms per Å³ and w an element's weight, G(r) = Σ wᵢ·wⱼ·ρᵢⱼ(r)/(⟨w⟩²·r) − 4πr·ρ. Here ρ = 1/13.622. For X-rays w is taken as the atomic number, and for neutrons it is the natural element's scattering length in pymatgen's table. At 300 K, in 1/Å²:

| r (Å) | X-rays | neutrons |
| --- | --- | --- |
| 1.20 | −1.11 | −1.11 |
| 1.30 | −1.20 | −1.20 |
| 1.40 | −1.12 | −1.10 |
| 1.50 | 3.31 | 3.91 |
| 1.60 | 0.62 | 0.88 |
| 1.70 | −1.56 | −1.56 |
| 1.80 | −1.45 | −1.44 |
| 1.90 | 4.91 | 1.95 |
| 2.00 | 3.18 | 1.21 |
| 2.10 | −1.34 | −1.10 |
| 2.20 | −1.56 | −1.33 |
| 2.30 | −1.85 | −1.64 |
| 2.40 | −1.36 | −0.20 |
| 2.50 | −0.35 | 2.34 |
| 2.60 | −1.04 | 0.42 |
| 2.70 | −0.86 | 0.39 |
| 2.80 | −1.42 | −0.06 |
| 2.90 | −2.01 | −1.10 |
| 3.00 | −2.18 | −1.46 |
| 3.10 | −1.86 | −1.22 |
| 3.20 | 2.24 | 0.44 |
| 3.30 | 7.03 | 1.43 |
| 3.40 | 0.62 | 0.06 |
| 3.50 | 0.89 | 0.13 |
| 3.60 | −0.41 | −0.64 |
| 3.70 | −1.85 | −1.42 |
| 3.80 | −2.17 | −1.32 |
| 3.90 | −2.14 | −0.85 |
| 4.00 | −1.72 | −0.52 |
| 4.10 | 0.32 | 0.48 |
| 4.20 | 2.61 | 0.85 |
| 4.30 | 1.07 | 0.09 |
| 4.40 | −0.52 | −0.13 |
| 4.50 | −0.95 | −0.15 |
| 4.60 | −0.61 | 0.09 |
| 4.70 | 0.12 | 0.44 |
| 4.80 | 4.25 | 1.31 |
| 4.90 | 5.98 | 1.71 |
| 5.00 | 0.66 | 0.96 |
| 5.10 | −0.22 | 1.26 |
| 5.20 | −0.34 | 1.13 |
| 5.30 | −1.18 | −0.40 |
| 5.40 | −1.69 | −1.33 |
| 5.50 | −1.76 | −1.35 |
| 5.60 | −1.20 | −0.92 |
| 5.70 | −0.20 | −0.58 |
| 5.80 | 1.42 | −0.12 |
| 5.90 | 1.31 | 0.28 |
| 6.00 | −0.20 | 0.57 |
| 6.10 | −0.20 | 0.69 |
| 6.20 | −1.14 | −0.30 |
| 6.30 | −1.66 | −1.03 |
| 6.40 | −0.60 | −0.84 |
| 6.50 | 1.33 | 0.07 |
| 6.60 | 1.18 | 0.46 |
| 6.70 | −0.68 | −0.13 |
| 6.80 | −1.75 | −0.75 |
| 6.90 | −1.92 | −0.92 |
| 7.00 | −1.41 | −0.51 |
| 7.10 | −1.26 | −0.25 |
| 7.20 | −1.14 | −0.04 |
| 7.30 | 0.11 | 0.63 |
| 7.40 | 0.96 | 1.06 |
| 7.50 | 1.50 | 0.90 |
| 7.60 | 2.91 | 0.67 |
| 7.70 | 0.93 | −0.01 |
| 7.80 | −1.39 | −0.49 |
| 7.90 | −1.45 | −0.40 |
| 8.00 | −0.44 | −0.01 |

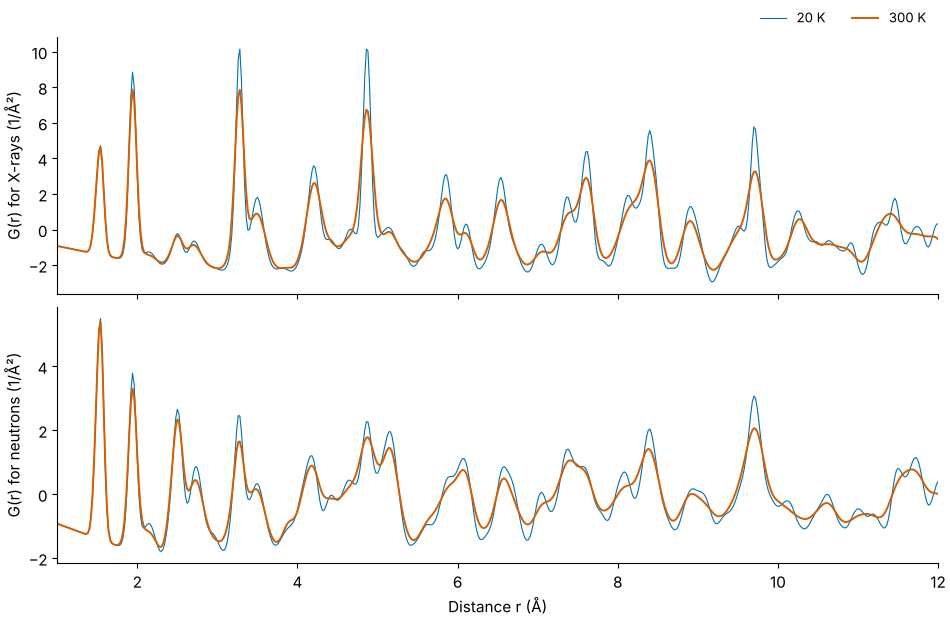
The reduced pair distribution function of S4 at 20 and 300 K, weighted for X-rays and for neutrons. The peaks' widths come from harmonic vibration alone, with no instrument's blur.

#### Kinetic energies and isotopes

An atom's kinetic energy K is half of its share of every mode's energy, and its mean force constant is its mass times its mean square angular frequency. K exceeds the classical 3kT/2 by an amount that, when hot, goes as the force constant over the mass, so among one element's sites the stiffest draws the heavy isotopes most. Modes too soft to count elsewhere are given their classical energy here. For a nominal isotope one unit heavier than the element's mean mass m, whether or not it has one, ln β = (K/kT − 3/2)/(m + 1), to first order in the mass. For the first site below at 300 K that is (62.307/25.852 − 1.5)/(16.00 + 1) = 53.54×10⁻³. Between two phases at equilibrium the difference of their 1000 ln β is the vibrational part of the fractionation, per thousand. In the heaviest elements the nucleus's size matters more.

| Element | Atoms | Nearest neighbour (Å) | K at 20 K (meV) | K at 300 K | K at 600 K | Force constant (N/m) | 1000 ln β at 300 K | At 600 K |
| --- | --- | --- | --- | --- | --- | --- | --- | --- |
| O | 1 | 1.550 | 50.226 | 62.307 | 91.431 | 379 | 53.54 | 15.79 |
| O | 1 | 1.522 | 51.046 | 63.215 | 92.102 | 400 | 55.61 | 16.55 |
| O | 1 | 1.550 | 50.081 | 62.154 | 91.331 | 376 | 53.19 | 15.67 |
| O | 1 | 1.522 | 51.072 | 63.243 | 92.123 | 401 | 55.67 | 16.57 |
| O | 1 | 1.551 | 50.063 | 62.071 | 91.250 | 374 | 53.00 | 15.58 |
| O | 1 | 1.548 | 50.823 | 62.608 | 91.617 | 385 | 54.23 | 16.00 |
| O | 1 | 1.539 | 48.384 | 61.395 | 90.897 | 365 | 51.47 | 15.18 |
| O | 1 | 1.477 | 49.685 | 63.472 | 92.813 | 430 | 56.19 | 17.36 |
| O | 1 | 1.546 | 51.514 | 63.245 | 92.052 | 398 | 55.68 | 16.49 |
| O | 1 | 1.476 | 49.545 | 63.486 | 92.855 | 432 | 56.22 | 17.41 |
| O | 1 | 1.553 | 50.088 | 62.020 | 91.201 | 372 | 52.89 | 15.52 |
| O | 1 | 1.539 | 48.389 | 61.408 | 90.907 | 365 | 51.49 | 15.19 |
| O | 1 | 1.549 | 50.636 | 62.485 | 91.528 | 382 | 53.95 | 15.90 |
| O | 1 | 1.539 | 48.376 | 61.395 | 90.899 | 365 | 51.47 | 15.18 |
| O | 1 | 1.549 | 50.781 | 62.652 | 91.635 | 385 | 54.33 | 16.02 |
| O | 1 | 1.523 | 51.012 | 63.187 | 92.082 | 400 | 55.54 | 16.53 |
| O | 1 | 1.548 | 50.896 | 62.778 | 91.738 | 388 | 54.61 | 16.14 |
| O | 1 | 1.550 | 50.170 | 62.223 | 91.361 | 377 | 53.35 | 15.71 |
| O | 1 | 1.539 | 48.332 | 61.372 | 90.886 | 365 | 51.41 | 15.17 |
| O | 1 | 1.476 | 49.610 | 63.478 | 92.830 | 431 | 56.21 | 17.38 |
| O | 1 | 1.553 | 49.916 | 61.969 | 91.189 | 372 | 52.77 | 15.51 |
| O | 1 | 1.477 | 49.616 | 63.489 | 92.846 | 432 | 56.23 | 17.40 |
| O | 1 | 1.545 | 51.298 | 63.233 | 92.078 | 399 | 55.65 | 16.52 |
| O | 1 | 1.522 | 50.986 | 63.168 | 92.071 | 399 | 55.50 | 16.51 |
| Mg | 1 | 1.920 | 32.158 | 48.440 | 82.687 | 202 | 14.77 | 3.92 |
| Mg | 1 | 1.921 | 32.163 | 48.451 | 82.693 | 203 | 14.79 | 3.93 |
| Mg | 1 | 1.920 | 32.232 | 48.477 | 82.707 | 203 | 14.83 | 3.94 |
| Mg | 1 | 1.918 | 32.226 | 48.479 | 82.709 | 203 | 14.83 | 3.94 |
| P | 1 | 1.522 | 62.135 | 72.790 | 98.391 | 1125 | 41.15 | 12.60 |
| P | 1 | 1.476 | 61.942 | 71.417 | 97.371 | 1068 | 39.49 | 11.99 |
| P | 1 | 1.477 | 61.812 | 71.295 | 97.279 | 1062 | 39.34 | 11.93 |
| P | 1 | 1.522 | 62.115 | 72.771 | 98.376 | 1124 | 41.12 | 12.59 |
| P | 1 | 1.477 | 61.882 | 71.350 | 97.318 | 1064 | 39.41 | 11.95 |
| P | 1 | 1.476 | 61.998 | 71.467 | 97.406 | 1070 | 39.55 | 12.01 |
| Sb | 1 | 1.928 | 23.704 | 45.324 | 81.072 | 699 | 2.06 | 0.55 |
| Sb | 1 | 1.943 | 23.113 | 45.004 | 80.886 | 660 | 1.96 | 0.52 |

### Limits

As a test, six supercells were drawn from the harmonic phonons' own distribution of displacements, with zero-point motion. This is the rms force that the harmonic constants miss in them, as a share of the whole, at the first of 100, 300 and 600 K where it passes 40%. The test's supercell is smaller than the phonons', and has harmonic constants of its own. A large share need not shift an element's mean frequency much.

| T (K) | All atoms of S4 | O | Mg | P | Sb |
| --- | --- | --- | --- | --- | --- |
| 600 | 28% | 29% | 50% | 23% | 23% |

The motion is harmonic, so the peaks are symmetric. These values have no error bar of their own. For Mg in S4 50% of the rms force isn't harmonic at 600 K, so that element's motion is rough from there. No separate long-range electric term is added to the phonons, so the splitting of longitudinal from transverse optical modes is missing at Γ and rough near it.

## Optical properties of Mg2SbP3O12 in polymorph S4

It is one ordered structure, in space group P1.

#### Set-up

The cell has 36 atoms, and these vectors in Å, which fix the axes x, y and z and all fractional coordinates: a₁ = (4.9002, 0.0001, 0.0014); a₂ = (-0.0055, 8.3867, -0.0030); a₃ = (-2.4307, -2.7971, 11.9253). The ground state is that of r²SCAN+rVV10 in VASP, at 600 eV on a 4×2×2 mesh, with 212 valence electrons.

```
       N       E                     dE             d eps       ncg     rms          rms(c)
DAV:   1    -0.346362952649E+03   -0.34636E+03   -0.79392E+00  6568   0.190E+01    0.413E+00
DAV:   2    -0.346199978901E+03    0.16297E+00   -0.12807E+00  6456   0.926E+00    0.244E+00
DAV:   3    -0.346191700338E+03    0.82786E-02   -0.26946E-01  6664   0.352E+00    0.143E+00
DAV:   4    -0.346190797477E+03    0.90286E-03   -0.35593E-02  6472   0.161E+00    0.663E-01
DAV:   5    -0.346190032486E+03    0.76499E-03   -0.57628E-03  6512   0.706E-01    0.144E-01
DAV:   6    -0.346189756495E+03    0.27599E-03   -0.17662E-03  6144   0.349E-01    0.113E-01
DAV:   7    -0.346189587548E+03    0.16895E-03   -0.25022E-04  6360   0.148E-01    0.354E-02
DAV:   8    -0.346189444639E+03    0.14291E-03   -0.17940E-04  4344   0.228E-01    0.304E-02
DAV:   9    -0.346189420220E+03    0.24419E-04   -0.25041E-04  5824   0.916E-02    0.438E-02
DAV:  10    -0.346189429137E+03   -0.89174E-05   -0.42975E-05  3872   0.502E-02
   1 F= -.34618943E+03 E0= -.34618943E+03  d E =-.358521E-23
```

Its density was then held while many empty bands were found on other meshes. ε₂ is the sum of the squared dipoles of all the vertical transitions at each energy, integrated by tetrahedra, and ε₁ follows from it by the Kramers–Kronig relation. This treats electrons and holes as independent, so it has no excitons, no local fields and no transitions that need a phonon. These are the optical run's main settings.

```
ENCUT = 600
NBANDS = 253
ISMEAR = -5
SIGMA = 0.03
METAGGA = R2SCAN
LUSE_VDW = True
BPARAM = 11.95
CPARAM = 0.0093
ICHARG = 11
LOPTICS = True
OMEGAMAX = 120
NEDOS = 12001
CSHIFT = 1e-06
```

#### Convergence

On the 4×3×2 mesh VASP's real part begins with the static tensor:

```
  frequency dependent      REAL DIELECTRIC FUNCTION (independent particle, no local field effects) density-density
     E(ev)        X           Y           Z          XY          YZ          ZX
    0.000000    2.484249    2.462707    2.509932    0.001691    0.001946    0.001137
```

On the 6×4×3 mesh VASP's real part begins with the static tensor:

```
  frequency dependent      REAL DIELECTRIC FUNCTION (independent particle, no local field effects) density-density
     E(ev)        X           Y           Z          XY          YZ          ZX
    0.000000    2.484985    2.462374    2.509497    0.000795    0.002004    0.001595
```

| Mesh | Distinct points | Bands | Complete to (eV) | Least direct gap (eV) | ε₁(0) along x | Along y | Along z | Mean |
| --- | --- | --- | --- | --- | --- | --- | --- | --- |
| 4×3×2 | 14 | 256 | 26.43 | 3.824 | 2.484 | 2.463 | 2.510 | 2.486 |
| 6×4×3 | 38 | 256 | 26.38 | 3.824 | 2.485 | 2.462 | 2.510 | 2.486 |

A run is complete up to its top band's lowest level, measured from the valence top. VASP rounds the number of bands up to suit its processors, so two meshes can have unlike numbers. The finer mesh is the one used from here on. As a check, the static limit was also summed directly from the dipoles at the mesh's points, as ε = 1 + (8π e²/V) Σ w r²/ΔE, where r² is the squared dipole as a mean over x, y and z, with e² = 14.400 eV Å, V = 490.07 Å³ and w each point's weight with its spins. That gives 2.485, against 2.486 from VASP. Up to 24 eV, where both runs are complete, this sum is 2.419 on the coarser mesh and 2.419 on the finer. The table shows how this sum and the oscillator strengths build up with the transitions' energy.

| Up to (eV) | ε₁(0) so far | Electrons' worth of strength |
| --- | --- | --- |
| 4 | 1.000 | 0.00 |
| 5 | 1.027 | 0.22 |
| 6 | 1.096 | 0.98 |
| 7 | 1.161 | 1.95 |
| 8 | 1.191 | 2.54 |
| 9 | 1.250 | 4.07 |
| 10 | 1.357 | 7.54 |
| 11 | 1.503 | 13.29 |
| 12 | 1.657 | 20.50 |
| 14 | 1.882 | 33.92 |
| 16 | 2.066 | 48.60 |
| 18 | 2.202 | 62.51 |
| 20 | 2.308 | 76.06 |
| 22 | 2.376 | 86.63 |
| 24 | 2.419 | 94.66 |
| 26 | 2.445 | 100.43 |
| 28 | 2.462 | 104.77 |
| 30 | 2.470 | 107.03 |
| all | 2.485 | 115.98 |

A complete set of bands would give about the cell's 212 electrons, so 96 are missing, all in transitions above 26.38 eV. One electron's strength at the energy ΔE adds (4π e² ħ²/mV)/ΔE² = 2.81 eV²/ΔE² to the static permittivity. So the permittivity here is too low, by at most 96 × 2.81/26.38² = 0.39, and by less as far as those transitions lie higher.

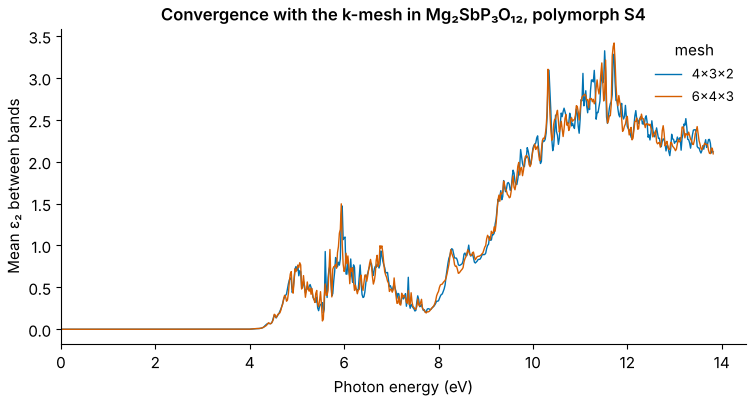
The mean ε₂ of transitions between bands on each k-mesh, as calculated, with no shift and no further smoothing.

#### The gap

The band edges were sought on the finer mesh and in a further run at the held density, at Γ and at the band edges' own points. These are VASP's levels in eV round the gap, where the edges and the least direct gap lie.

```
 k-point     1 :       0.0000    0.0000    0.0000
  band No.  band energies     occupation
    105       0.7719      2.00000
    106       0.9295      2.00000
    107       4.7538      0.00000
    108       5.3376      0.00000
```

So r²SCAN+rVV10 has the valence top at Γ and the conduction bottom at Γ, and its gap is 4.7538 − 0.9295 = 3.824 eV. The least direct gap is 3.824 eV, at Γ.

A semilocal functional tends to make gaps too narrow, so the levels were calculated again in the hybrid HSE06. A gap needs fewer k-points than a spectrum does. It was run at 500 eV on a 3×2×1 mesh, with the band edges' own points added at no weight where the mesh lacks them. r²SCAN was run first with the same settings and no rVV10, to give the starting orbitals and a gap to compare with.

```
 k-point     1 :       0.0000    0.0000    0.0000
  band No.  band energies     occupation
    105       0.7822      2.00000
    106       0.9394      2.00000
    107       4.7808      0.00000
    108       5.3531      0.00000
```

Its gap is 4.7808 − 0.9394 = 3.841 eV, and its least direct gap among these few points 3.841 eV. The hybrid then took these settings and cycles.

```
ENCUT = 500
NBANDS = 116
GGA = PE
LHFCALC = True
HFSCREEN = 0.20787
PRECFOCK = Fast
```

```
       N       E                     dE             d eps       ncg     rms          rms(c)
DAV:   1    -0.307966267934E+03   -0.30797E+03   -0.25572E+00  1556   0.108E+01    0.117E+00
DAV:   2    -0.307991558411E+03   -0.25290E-01   -0.22840E-01  1796   0.392E+00    0.139E+00
DAV:   3    -0.307989022678E+03    0.25357E-02   -0.38948E-02  1684   0.130E+00    0.119E+00
DAV:   4    -0.307989139731E+03   -0.11705E-03   -0.10734E-02  1484   0.683E-01    0.924E-01
DAV:   5    -0.307989043643E+03    0.96088E-04   -0.94432E-04   636   0.373E-01    0.693E-01
DAV:   6    -0.307988899431E+03    0.14421E-03   -0.47258E-04   596   0.592E-01    0.524E-01
DAV:   7    -0.307988835803E+03    0.63629E-04   -0.52148E-04   560   0.336E-01
   1 F= -.30798884E+03 E0= -.30798884E+03  d E =-.186698E-27
```

These are its levels at every point that was run.

```
 k-point     1 :       0.0000    0.0000    0.0000
  band No.  band energies     occupation
    105      -0.0825      2.00000
    106       0.0731      2.00000
    107       5.0857      0.00000
    108       5.6698      0.00000
 k-point     2 :       0.3333    0.0000    0.0000
  band No.  band energies     occupation
    105      -0.1843      2.00000
    106      -0.0904      2.00000
    107       5.3742      0.00000
    108       5.7469      0.00000
 k-point     3 :       0.0000    0.5000    0.0000
  band No.  band energies     occupation
    105      -0.0188      2.00000
    106      -0.0126      2.00000
    107       5.2803      0.00000
    108       5.6706      0.00000
 k-point     4 :       0.3333    0.5000    0.0000
  band No.  band energies     occupation
    105      -0.1830      2.00000
    106      -0.1736      2.00000
    107       5.4083      0.00000
    108       5.7730      0.00000
```

The valence top lies at Γ and the conduction bottom at Γ, so the gap is 5.0857 − 0.0731 = 5.013 eV. Among these points the least direct gap is 5.013 eV, at Γ. At the same settings the hybrid thus changes the gap by +1.171 eV. Those settings, with no rVV10, a lower cutoff and fewer points, take the gap from r²SCAN+rVV10's 3.824 to 3.841 eV, which no error bar here covers. Against the gap of the spectrum's own bands, HSE06's lies 5.0126 − 3.8243 = 1.1883 eV higher. Moving all their empty levels up by that puts their least direct gap at 3.824 + 1.188 = 5.01 eV.

For an error bar both were run again on a 2×1×1 mesh. First r²SCAN, then HSE06:

```
 k-point     1 :       0.0000    0.0000    0.0000
  band No.  band energies     occupation
    105       0.7841      2.00000
    106       0.9411      2.00000
    107       4.7873      0.00000
    108       5.3599      0.00000
```

```
 k-point     1 :       0.0000    0.0000    0.0000
  band No.  band energies     occupation
    105      -0.0854      2.00000
    106       0.0714      2.00000
    107       5.1015      0.00000
    108       5.6828      0.00000
```

Here the gaps are 4.7873 − 0.9411 = 3.846 eV and 5.1015 − 0.0714 = 5.030 eV, so the hybrid's change is +1.184 eV. HSE06's gaps on the two meshes differ by |5.0126 − 5.0301| = 0.0175 eV.

Spin–orbit coupling was left out, since no p, d or f shell of arsenic or a heavier element makes up 5% of either band edge.

#### Which transitions are allowed

A transition's oscillator strength along an axis is f = ΔE |r|² / (ħ²/2m), with r the dipole between its two states, read from VASP's file WAVEDER. It is added up over degenerate levels, for one spin. ħ²/2m is 3.810 eV Å². Here and below, physical constants are CODATA's. V1 is the highest filled band and C1 the lowest empty one. Here a transition counts as allowed if f reaches 0.05 along some axis, as forbidden if it stays under 0.001, and as weak in between. These are the lowest at the points of the further run, among those from at most the 11 highest filled bands to at most the 7 lowest empty ones, with r²SCAN+rVV10's own energies.

At Γ:

| ΔE (eV) | From | To | r² along x, y, z (Å²) | f along x | f along y | f along z | Kind |
| --- | --- | --- | --- | --- | --- | --- | --- |
| 3.824 | V1 (O p 99%) | C1 (Sb s 37%, O p 36% and O s 19%) | 0.0001, 0.0000, 0.0000 | 0.0001 | 0.0000 | 0.0000 | forbidden |
| 3.982 | V2 (O p 98%) | C1 (Sb s 37%, O p 36% and O s 19%) | 0.0006, 0.0069, 0.0002 | 0.0007 | 0.0072 | 0.0002 | weak |
| 4.188 | V3 (O p 98%) | C1 (Sb s 37%, O p 36% and O s 19%) | 0.0006, 0.0001, 0.0000 | 0.0006 | 0.0001 | 0.0000 | forbidden |
| 4.241 | V4 (O p 97%) | C1 (Sb s 37%, O p 36% and O s 19%) | 0.0018, 0.0079, 0.0000 | 0.0020 | 0.0088 | 0.0000 | weak |
| 4.293 | V5 (O p 98%) | C1 (Sb s 37%, O p 36% and O s 19%) | 0.0000, 0.0001, 0.0002 | 0.0000 | 0.0001 | 0.0003 | forbidden |
| 4.365 | V6 (O p 98%) | C1 (Sb s 37%, O p 36% and O s 19%) | 0.0000, 0.0000, 0.0002 | 0.0001 | 0.0000 | 0.0003 | forbidden |
| 4.382 | V7 (O p 98%) | C1 (Sb s 37%, O p 36% and O s 19%) | 0.0006, 0.0016, 0.0002 | 0.0007 | 0.0019 | 0.0003 | weak |
| 4.408 | V1 (O p 99%) | C2 (Sb s 42%, O p 38% and O s 12%) | 0.0000, 0.0000, 0.0000 | 0.0000 | 0.0000 | 0.0000 | forbidden |
| 4.445 | V8 (O p 98%) | C1 (Sb s 37%, O p 36% and O s 19%) | 0.0015, 0.0000, 0.0096 | 0.0018 | 0.0000 | 0.0112 | weak |
| 4.525 | V9 (O p 97%) | C1 (Sb s 37%, O p 36% and O s 19%) | 0.0004, 0.0000, 0.0263 | 0.0005 | 0.0000 | 0.0313 | weak |
| 4.566 | V2 (O p 98%) | C2 (Sb s 42%, O p 38% and O s 12%) | 0.0001, 0.0007, 0.0000 | 0.0002 | 0.0009 | 0.0000 | forbidden |
| 4.620 | V10 (O p 96%) | C1 (Sb s 37%, O p 36% and O s 19%) | 0.0002, 0.0024, 0.0033 | 0.0003 | 0.0029 | 0.0040 | weak |

The lowest transition, at Γ, goes from O p 99% to Sb s 37%, O p 36% and O s 19%. It is forbidden. The lowest allowed one at the points listed lies 1.205 eV higher, at Γ.

#### The spectrum

These are rows of VASP's imaginary part, every 0.1 eV and then every 0.5, on the 6×4×3 mesh, from just under the gap, before any shift.

```
  frequency dependent IMAGINARY DIELECTRIC FUNCTION (independent particle, no local field effects) density-density
     E(ev)      X         Y         Z        XY        YZ        ZX
    3.600000    0.000000    0.000000    0.000000    0.000000    0.000000    0.000000
    3.700000    0.000000    0.000000    0.000000    0.000000    0.000000    0.000000
    3.800000    0.000000    0.000000    0.000000    0.000000    0.000000    0.000000
    3.900000    0.000124    0.000456    0.000180    0.000081    0.000205    0.000033
    4.000000    0.000557    0.001847    0.001117    0.000380    0.000480    0.000129
    4.100000    0.004062    0.007746    0.010092    0.001128   -0.000468   -0.000145
    4.200000    0.003703    0.007270    0.016362    0.001538   -0.000410   -0.001165
    4.300000    0.009278    0.021005    0.050236    0.008968   -0.001786   -0.006501
    4.400000    0.023554    0.047343    0.167281    0.014667   -0.002656   -0.026526
    4.500000    0.025259    0.053559    0.230617    0.008658    0.004099   -0.030623
    4.600000    0.041446    0.036680    0.466490   -0.007503    0.048069   -0.039487
    4.700000    0.085002    0.087358    0.692306   -0.011354    0.030665   -0.023148
    4.800000    0.084884    0.133532    0.826045   -0.004210   -0.007898    0.007608
    4.900000    0.117759    0.123626    1.119044   -0.008388   -0.076476    0.092957
    5.000000    0.201239    0.166251    1.790947   -0.019791   -0.037736    0.169176
    5.100000    0.161259    0.127730    1.118425   -0.000735    0.001921    0.038593
    5.200000    0.160846    0.163563    1.037338    0.011457   -0.002762    0.050827
    5.300000    0.147923    0.082295    0.893422    0.038545    0.099237    0.037201
    5.400000    0.327097    0.716179    0.327077    0.200473    0.041316   -0.028596
    5.500000    0.629672    0.478757    0.300967    0.235718   -0.033164   -0.084357
    5.600000    0.322867    0.673142    0.704351    0.175943   -0.017245    0.020945
    5.700000    1.582513    0.897963    0.403925   -0.785325    0.066632   -0.040171
    5.800000    1.022136    1.055562    0.152604   -0.353727   -0.034663   -0.004365
    5.900000    1.256793    1.897482    0.104933    0.715597    0.110693   -0.012961
    6.000000    1.134472    0.794332    0.125115   -0.194571   -0.005653   -0.009994
    6.100000    0.962462    1.011929    0.188877    0.140242   -0.021948   -0.023246
    6.200000    0.646124    0.635732    0.211597   -0.025429    0.068146    0.000327
    6.300000    0.611607    0.531989    0.263672    0.034941    0.054189   -0.027862
    6.400000    0.497650    0.414508    0.451074    0.016634    0.071076    0.000514
    6.500000    0.752300    0.544057    0.617458    0.009274    0.007907    0.040075
    6.600000    0.721418    0.560143    0.603942   -0.099610   -0.059239    0.055033
    6.700000    0.580711    0.916006    1.147118    0.029706   -0.206583    0.014488
    6.800000    0.669574    0.854357    1.493516    0.019330    0.166873   -0.141387
    6.900000    0.509977    0.507463    0.849129   -0.033076   -0.085832    0.018471
    7.000000    0.569177    0.362457    0.525468    0.056260    0.063511   -0.018546
    7.100000    0.370155    0.378434    0.465101   -0.058523   -0.041300    0.026230
    7.200000    0.277613    0.249450    0.297778   -0.016858    0.062718    0.003550
    7.300000    0.337171    0.505087    0.290826   -0.038651    0.085910    0.039786
    7.400000    0.419350    0.229319    0.259351   -0.004444    0.049825    0.001823
    7.500000    0.296650    0.228159    0.189193    0.021287    0.032295   -0.001620
    7.600000    0.326361    0.263797    0.239735    0.016522    0.067978   -0.007489
    7.700000    0.253261    0.217789    0.202818    0.009092    0.041611   -0.008853
    7.800000    0.288133    0.189640    0.156134   -0.008840    0.008651   -0.007103
    7.900000    0.387001    0.241234    0.208369   -0.003270   -0.016484    0.026336
    8.000000    0.573244    0.505262    0.269564    0.028809   -0.006953    0.009453
    8.100000    0.665233    0.599673    0.413830   -0.029431    0.000279   -0.000489
    8.200000    0.816713    0.831955    0.518505   -0.034971   -0.010910   -0.006595
    8.300000    0.924773    1.102925    0.609626   -0.097556    0.028708   -0.032356
    8.400000    0.726453    0.722939    0.715648   -0.076472   -0.054832    0.049914
    8.500000    0.734021    0.669337    0.747606    0.006682    0.025008    0.006401
    8.600000    0.924213    0.843943    0.942216    0.122523    0.024083   -0.011294
    8.700000    0.759372    0.926492    0.958203   -0.030243    0.051108   -0.013304
    8.800000    0.630292    0.808962    1.106959    0.023859    0.047856   -0.030056
    8.900000    0.606731    0.746908    1.300326   -0.016795    0.053706   -0.025347
    9.000000    0.662402    0.773879    1.545855   -0.007811    0.076490    0.041946
    9.100000    0.673581    0.767008    1.769535   -0.037498    0.081441   -0.020772
    9.200000    0.725018    0.775320    1.923411   -0.007499   -0.059995    0.039668
    9.300000    0.832785    0.878249    2.808108   -0.029358   -0.017749    0.091309
    9.400000    1.229188    1.326382    2.630549    0.055103    0.056850    0.100110
    9.500000    1.170665    1.450493    2.073716    0.035245   -0.066799    0.010306
    9.600000    1.521611    1.584939    1.953164    0.054424   -0.091356    0.015137
    9.700000    1.819703    2.037083    2.150897    0.100128   -0.000722    0.023025
    9.800000    1.790197    1.824605    2.075056   -0.016587   -0.101214   -0.010463
    9.900000    2.243287    1.978247    1.916233   -0.082633   -0.084719   -0.050187
   10.000000    2.444885    2.123538    1.831473   -0.089579   -0.013583   -0.075044
   10.100000    2.368726    2.275573    1.915508   -0.031340   -0.020971   -0.059146
   10.200000    2.774505    2.307657    1.688919   -0.004554    0.134491   -0.086627
   10.300000    3.157608    2.879939    1.723953    0.078107    0.051546   -0.080454
   10.400000    2.422039    2.566203    1.752215   -0.134739    0.041734   -0.035340
   10.500000    2.715047    2.776598    2.168880   -0.037593   -0.074606    0.027579
   10.600000    2.695198    2.663738    2.082989    0.160059   -0.074500   -0.042979
   10.700000    2.763189    2.503638    2.481687    0.126783   -0.084712    0.045565
   10.800000    2.648369    2.518888    2.392685    0.144506   -0.065909    0.020104
   10.900000    2.584682    2.585895    2.481569    0.094644   -0.186229    0.017559
   11.000000    2.811756    2.800222    2.250371    0.014177   -0.163412   -0.000820
   11.100000    3.196830    2.836207    2.393541    0.039408    0.060583   -0.093624
   11.200000    3.008586    2.872888    2.468798   -0.195564    0.140705    0.006152
   11.300000    3.114253    2.631393    2.289286   -0.000920    0.190610    0.102769
   11.400000    3.210595    2.740345    2.423536   -0.123586    0.112294   -0.033094
   11.500000    2.929316    2.904020    2.282671    0.037446   -0.124587   -0.030547
   11.600000    2.495494    2.514987    2.449288   -0.073780    0.093349    0.052146
   11.700000    3.288757    2.761630    2.698840   -0.174745    0.002790    0.008875
   11.800000    2.843353    2.786302    2.313885    0.132985    0.169932   -0.036862
   11.900000    2.585931    2.357726    2.103530    0.190550    0.103556    0.088598
   12.000000    2.680655    2.548610    2.429853   -0.079588    0.091657    0.049571
   12.100000    2.412254    2.168902    2.160344   -0.081985    0.027861   -0.019271
   12.200000    2.678763    2.568535    2.441915   -0.101595    0.123751    0.056589
   12.300000    2.751927    2.432672    2.571932    0.001286   -0.034042    0.006524
   12.400000    2.634097    2.345620    2.431594   -0.024454   -0.007447    0.055861
   12.500000    2.621658    2.298852    2.292317    0.020055    0.031288    0.046383
   12.600000    2.480356    2.429046    2.244084    0.022503    0.028604    0.085021
   12.700000    2.236778    2.276723    1.958947    0.007987    0.031764    0.046242
   12.800000    2.188016    2.318752    1.969483   -0.035401    0.041997   -0.005544
   12.900000    2.182886    2.213320    1.973595   -0.034214    0.033517   -0.010269
   13.000000    2.320702    2.196867    1.976219   -0.051487    0.014722   -0.010694
   13.100000    2.444666    2.171832    2.081151    0.013247    0.053599    0.044657
   13.200000    2.393237    2.385810    2.390024   -0.024843    0.075107    0.003563
   13.300000    2.152010    2.177348    2.767027    0.015829    0.046053    0.036912
   13.400000    2.218808    2.227124    2.207137    0.066916   -0.074648   -0.097162
   13.500000    2.300514    2.356663    2.337294    0.042001   -0.119767   -0.026151
   13.600000    2.055443    2.165512    2.326556    0.024514    0.048595    0.071147
   13.700000    2.097201    2.255280    2.228991    0.062755   -0.074104   -0.061101
   13.800000    2.132321    2.198276    2.161378    0.037287   -0.005795   -0.050278
   14.000000    2.198159    2.160851    1.959386   -0.048156   -0.042671   -0.034594
   14.500000    2.879125    2.456849    1.955068   -0.186301   -0.041418    0.025344
   15.000000    2.589759    2.109744    2.099417   -0.046300    0.008173    0.043270
   15.500000    1.987588    2.033531    2.507192    0.036452   -0.028381   -0.132316
   16.000000    1.717812    2.040069    2.075588    0.012079    0.019592   -0.007388
   16.500000    1.725133    1.747210    1.735924    0.060528   -0.035657   -0.015149
   17.000000    1.823652    1.868018    1.747641   -0.010130    0.020739    0.041465
   17.500000    1.789825    1.850856    1.817154    0.051644    0.073419    0.013287
   18.000000    1.604148    1.765590    1.763305    0.022645   -0.022296    0.009965
   18.500000    1.699019    1.873785    1.751271   -0.080993    0.001946   -0.005859
   19.000000    1.531021    1.550788    1.452904   -0.011028   -0.014961   -0.033202
   19.500000    1.376042    1.555850    1.247686   -0.054532    0.017688   -0.056126
   20.000000    1.323691    1.364109    1.189360   -0.019638    0.019163    0.025612
   20.500000    1.247751    1.215150    1.142530    0.000930   -0.016593    0.031049
   21.000000    1.167866    1.155123    0.979950    0.009084    0.013018    0.026122
   21.500000    1.055751    1.074131    0.933756   -0.012253   -0.014580    0.024639
   22.000000    0.942977    0.984015    0.929743   -0.015586   -0.001457    0.007560
   22.500000    0.824405    0.821808    0.885209   -0.017340    0.005172   -0.030158
   23.000000    0.678826    0.714858    0.832710    0.004686    0.008874   -0.031762
   23.500000    0.635980    0.670409    0.821478    0.007856    0.004908   -0.002514
```

Every transition under 30 eV was moved up by the 1.188 eV that brings the gap to HSE06's, with its dipole kept, and ε₁ was found again. That takes the mean static permittivity from 2.49 to 2.35, with principal values from 2.33 to 2.37.

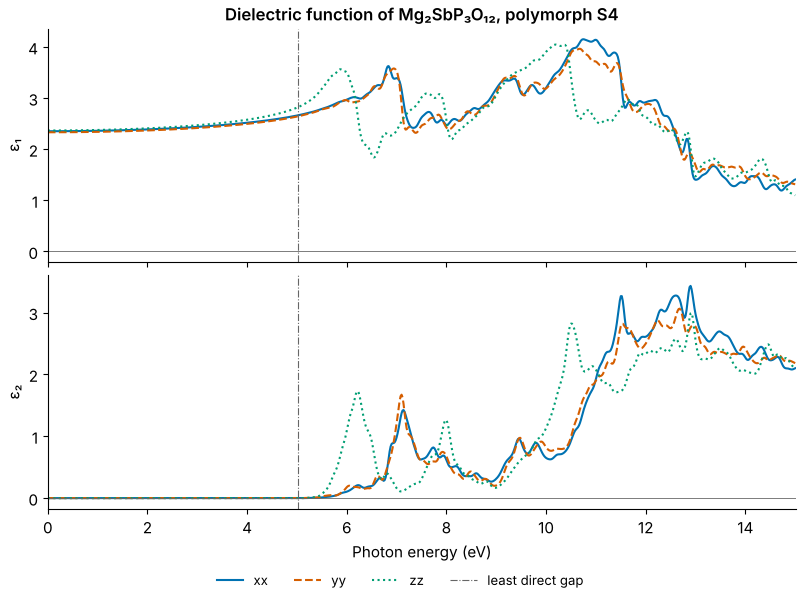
The real (top) and imaginary (bottom) diagonal parts of the dielectric tensor from independent transitions in r²SCAN+rVV10, moved up by 1.19 eV to HSE06's gap, smoothed by 0.05 eV.

The table gives the tensor that results, in the axes above, each value as a mean over 0.02 eV. The complex index is n + ik = √ε, the absorption coefficient is α = 4πk/λ, and the reflectance face on is |(√ε − 1)/(√ε + 1)|². In the table n, k and α are those of the mean of the tensor's diagonal, and R is the mean over its three principal polarisations.

| Energy (eV) | ε₁ xx | ε₁ yy | ε₁ zz | ε₁ xy | ε₁ xz | ε₁ yz | ε₂ xx | ε₂ yy | ε₂ zz | ε₂ xy | ε₂ xz | ε₂ yz | n | k | α (1/µm) | R (%) |
| --- | --- | --- | --- | --- | --- | --- | --- | --- | --- | --- | --- | --- | --- | --- | --- | --- |
| 0.0 | 2.35 | 2.33 | 2.37 | 0.00 | 0.00 | 0.00 | 0.00 | 0.00 | 0.00 | 0.00 | 0.00 | 0.00 | 1.533 | 0.000 | 0.00 | 4.4 |
| 0.5 | 2.35 | 2.33 | 2.37 | 0.00 | 0.00 | 0.00 | 0.00 | 0.00 | 0.00 | 0.00 | 0.00 | 0.00 | 1.534 | 0.000 | 0.00 | 4.4 |
| 1.0 | 2.36 | 2.34 | 2.38 | 0.00 | 0.00 | 0.00 | 0.00 | 0.00 | 0.00 | 0.00 | 0.00 | 0.00 | 1.536 | 0.000 | 0.00 | 4.5 |
| 1.5 | 2.37 | 2.35 | 2.39 | 0.00 | 0.00 | 0.00 | 0.00 | 0.00 | 0.00 | 0.00 | 0.00 | 0.00 | 1.540 | 0.000 | 0.00 | 4.5 |
| 2.0 | 2.39 | 2.37 | 2.41 | 0.00 | 0.00 | 0.00 | 0.00 | 0.00 | 0.00 | 0.00 | 0.00 | 0.00 | 1.545 | 0.000 | 0.00 | 4.6 |
| 2.5 | 2.41 | 2.39 | 2.43 | 0.00 | 0.00 | 0.00 | 0.00 | 0.00 | 0.00 | 0.00 | 0.00 | 0.00 | 1.552 | 0.000 | 0.00 | 4.7 |
| 3.0 | 2.44 | 2.42 | 2.47 | 0.00 | 0.00 | 0.00 | 0.00 | 0.00 | 0.00 | 0.00 | 0.00 | 0.00 | 1.562 | 0.000 | 0.00 | 4.8 |
| 3.5 | 2.47 | 2.45 | 2.51 | 0.00 | 0.00 | 0.00 | 0.00 | 0.00 | 0.00 | 0.00 | 0.00 | 0.00 | 1.574 | 0.000 | 0.00 | 5.0 |
| 4.0 | 2.52 | 2.50 | 2.58 | 0.00 | 0.00 | 0.00 | 0.00 | 0.00 | 0.00 | 0.00 | 0.00 | 0.00 | 1.591 | 0.000 | 0.00 | 5.2 |
| 4.1 | 2.53 | 2.51 | 2.59 | 0.00 | 0.00 | 0.00 | 0.00 | 0.00 | 0.00 | 0.00 | 0.00 | 0.00 | 1.594 | 0.000 | 0.00 | 5.2 |
| 4.2 | 2.54 | 2.52 | 2.61 | 0.00 | 0.00 | 0.00 | 0.00 | 0.00 | 0.00 | 0.00 | 0.00 | 0.00 | 1.598 | 0.000 | 0.00 | 5.3 |
| 4.3 | 2.55 | 2.53 | 2.63 | 0.00 | 0.00 | 0.00 | 0.00 | 0.00 | 0.00 | 0.00 | 0.00 | 0.00 | 1.603 | 0.000 | 0.00 | 5.4 |
| 4.4 | 2.56 | 2.54 | 2.64 | 0.00 | 0.00 | 0.00 | 0.00 | 0.00 | 0.00 | 0.00 | 0.00 | 0.00 | 1.607 | 0.000 | 0.00 | 5.4 |
| 4.5 | 2.58 | 2.56 | 2.67 | 0.00 | 0.00 | 0.00 | 0.00 | 0.00 | 0.00 | 0.00 | 0.00 | 0.00 | 1.612 | 0.000 | 0.00 | 5.5 |
| 4.6 | 2.59 | 2.57 | 2.69 | 0.00 | 0.00 | 0.00 | 0.00 | 0.00 | 0.00 | 0.00 | 0.00 | 0.00 | 1.618 | 0.000 | 0.00 | 5.6 |
| 4.7 | 2.61 | 2.58 | 2.71 | 0.00 | 0.00 | 0.00 | 0.00 | 0.00 | 0.00 | 0.00 | 0.00 | 0.00 | 1.623 | 0.000 | 0.00 | 5.6 |
| 4.8 | 2.62 | 2.60 | 2.74 | 0.00 | 0.00 | 0.00 | 0.00 | 0.00 | 0.00 | 0.00 | 0.00 | 0.00 | 1.629 | 0.000 | 0.00 | 5.7 |
| 4.9 | 2.64 | 2.62 | 2.77 | 0.00 | 0.00 | 0.00 | 0.00 | 0.00 | 0.00 | 0.00 | 0.00 | 0.00 | 1.636 | 0.000 | 0.00 | 5.8 |
| 5.0 | 2.66 | 2.64 | 2.81 | 0.00 | 0.00 | 0.00 | 0.00 | 0.00 | 0.00 | 0.00 | 0.00 | 0.00 | 1.644 | 0.000 | 0.00 | 5.9 |
| 5.1 | 2.68 | 2.66 | 2.86 | 0.00 | 0.00 | 0.00 | 0.00 | 0.00 | 0.00 | 0.00 | 0.00 | 0.00 | 1.653 | 0.000 | 0.00 | 6.1 |
| 5.2 | 2.70 | 2.69 | 2.91 | 0.00 | 0.00 | 0.00 | 0.00 | 0.00 | 0.00 | 0.00 | 0.00 | 0.00 | 1.663 | 0.001 | 0.03 | 6.2 |
| 5.3 | 2.73 | 2.71 | 2.98 | 0.00 | 0.00 | 0.00 | 0.00 | 0.01 | 0.01 | 0.00 | 0.00 | 0.00 | 1.675 | 0.002 | 0.13 | 6.4 |
| 5.4 | 2.75 | 2.74 | 3.06 | 0.01 | -0.01 | 0.00 | 0.00 | 0.01 | 0.02 | 0.00 | 0.00 | 0.00 | 1.689 | 0.003 | 0.16 | 6.6 |
| 5.5 | 2.79 | 2.78 | 3.18 | 0.01 | -0.01 | 0.00 | 0.01 | 0.02 | 0.06 | 0.01 | -0.01 | 0.00 | 1.708 | 0.009 | 0.49 | 6.8 |
| 5.6 | 2.82 | 2.79 | 3.28 | -0.01 | 0.00 | 0.01 | 0.02 | 0.04 | 0.15 | 0.01 | -0.02 | 0.00 | 1.721 | 0.021 | 1.19 | 7.0 |
| 5.7 | 2.86 | 2.82 | 3.49 | -0.01 | -0.01 | 0.02 | 0.03 | 0.06 | 0.37 | 0.01 | -0.05 | 0.00 | 1.749 | 0.044 | 2.52 | 7.5 |
| 5.8 | 2.90 | 2.88 | 3.49 | -0.01 | 0.04 | 0.00 | 0.04 | 0.04 | 0.47 | -0.01 | -0.03 | 0.04 | 1.759 | 0.052 | 3.07 | 7.6 |
| 5.9 | 2.94 | 2.94 | 3.63 | 0.00 | 0.04 | -0.03 | 0.09 | 0.10 | 0.83 | -0.01 | -0.04 | 0.05 | 1.783 | 0.096 | 5.72 | 8.1 |
| 6.0 | 2.98 | 3.01 | 3.65 | 0.01 | 0.11 | -0.09 | 0.10 | 0.17 | 0.92 | 0.00 | 0.01 | -0.01 | 1.796 | 0.110 | 6.71 | 8.3 |
| 6.1 | 3.02 | 2.89 | 3.11 | -0.01 | 0.03 | 0.02 | 0.13 | 0.13 | 1.11 | -0.01 | 0.07 | -0.07 | 1.739 | 0.131 | 8.09 | 7.7 |
| 6.2 | 3.02 | 2.92 | 2.87 | 0.00 | -0.07 | 0.10 | 0.20 | 0.16 | 1.87 | -0.02 | 0.17 | -0.04 | 1.728 | 0.216 | 13.55 | 8.4 |
| 6.3 | 2.96 | 2.94 | 2.22 | 0.06 | -0.11 | 0.10 | 0.15 | 0.12 | 1.26 | -0.01 | -0.01 | 0.04 | 1.653 | 0.155 | 9.87 | 7.0 |
| 6.4 | 3.10 | 3.07 | 2.18 | 0.06 | 0.03 | 0.03 | 0.20 | 0.19 | 1.17 | 0.03 | 0.09 | 0.01 | 1.675 | 0.155 | 10.07 | 7.2 |
| 6.5 | 3.13 | 3.18 | 1.87 | 0.06 | -0.06 | 0.05 | 0.17 | 0.12 | 1.09 | 0.05 | 0.05 | 0.13 | 1.657 | 0.138 | 9.10 | 7.0 |
| 6.6 | 3.23 | 3.17 | 1.96 | 0.01 | -0.03 | -0.05 | 0.28 | 0.52 | 0.55 | 0.17 | -0.04 | 0.04 | 1.675 | 0.134 | 8.97 | 6.7 |
| 6.7 | 3.08 | 3.06 | 2.21 | -0.17 | 0.02 | 0.00 | 0.47 | 0.28 | 0.33 | 0.17 | -0.07 | -0.03 | 1.673 | 0.108 | 7.30 | 6.5 |
| 6.8 | 3.60 | 3.39 | 2.24 | -0.25 | 0.00 | 0.01 | 0.29 | 0.57 | 0.53 | 0.16 | 0.00 | -0.02 | 1.759 | 0.131 | 9.05 | 7.8 |
| 6.9 | 3.10 | 3.42 | 2.22 | 0.17 | -0.02 | 0.01 | 1.20 | 0.73 | 0.31 | -0.55 | -0.04 | 0.05 | 1.720 | 0.217 | 15.18 | 7.9 |
| 7.0 | 3.39 | 3.50 | 2.32 | 0.45 | 0.05 | 0.03 | 1.03 | 1.14 | 0.13 | -0.26 | 0.00 | -0.02 | 1.765 | 0.217 | 15.37 | 8.4 |
| 7.1 | 3.44 | 2.99 | 2.55 | -0.53 | 0.06 | -0.08 | 1.37 | 2.03 | 0.12 | 0.73 | 0.01 | 0.12 | 1.762 | 0.333 | 23.95 | 9.9 |
| 7.2 | 2.71 | 2.45 | 2.72 | 0.34 | -0.02 | -0.05 | 1.17 | 0.82 | 0.15 | -0.09 | -0.01 | -0.02 | 1.636 | 0.218 | 15.90 | 6.7 |
| 7.3 | 2.37 | 2.31 | 2.78 | -0.15 | 0.04 | 0.05 | 0.86 | 0.85 | 0.18 | 0.05 | 0.01 | 0.00 | 1.590 | 0.198 | 14.68 | 6.0 |
| 7.4 | 2.36 | 2.28 | 2.82 | 0.08 | 0.00 | 0.08 | 0.63 | 0.67 | 0.22 | 0.02 | 0.01 | 0.10 | 1.584 | 0.160 | 12.01 | 5.6 |
| 7.5 | 2.67 | 2.56 | 3.04 | -0.02 | 0.01 | -0.03 | 0.60 | 0.53 | 0.29 | 0.05 | -0.03 | 0.06 | 1.667 | 0.142 | 10.77 | 6.6 |
| 7.6 | 2.79 | 2.53 | 3.12 | -0.07 | 0.07 | -0.07 | 0.59 | 0.47 | 0.49 | -0.01 | 0.03 | 0.07 | 1.684 | 0.153 | 11.82 | 6.8 |
| 7.7 | 2.77 | 2.66 | 3.13 | -0.01 | -0.01 | -0.11 | 0.79 | 0.58 | 0.68 | 0.02 | 0.04 | 0.01 | 1.701 | 0.200 | 15.62 | 7.3 |
| 7.8 | 2.43 | 2.57 | 2.97 | 0.05 | -0.07 | -0.12 | 0.65 | 0.47 | 0.60 | -0.05 | 0.03 | -0.08 | 1.639 | 0.175 | 13.87 | 6.3 |
| 7.9 | 2.65 | 2.49 | 3.00 | 0.00 | -0.10 | 0.08 | 0.59 | 0.80 | 1.02 | 0.02 | -0.01 | -0.20 | 1.665 | 0.241 | 19.34 | 7.0 |
| 8.0 | 2.38 | 2.36 | 2.53 | -0.05 | 0.08 | 0.13 | 0.61 | 0.78 | 1.46 | 0.00 | -0.11 | 0.17 | 1.585 | 0.299 | 24.26 | 6.5 |
| 8.1 | 2.59 | 2.42 | 2.12 | 0.07 | 0.00 | -0.01 | 0.51 | 0.51 | 0.76 | 0.01 | 0.00 | -0.07 | 1.553 | 0.191 | 15.67 | 5.3 |
| 8.2 | 2.59 | 2.55 | 2.37 | -0.09 | 0.05 | -0.03 | 0.55 | 0.35 | 0.47 | 0.01 | 0.00 | -0.02 | 1.589 | 0.144 | 11.96 | 5.5 |
| 8.3 | 2.56 | 2.50 | 2.32 | 0.02 | 0.03 | 0.15 | 0.33 | 0.31 | 0.39 | -0.03 | 0.03 | -0.01 | 1.572 | 0.110 | 9.24 | 5.1 |
| 8.4 | 2.73 | 2.79 | 2.55 | -0.03 | 0.00 | 0.07 | 0.34 | 0.38 | 0.40 | -0.03 | 0.01 | 0.08 | 1.645 | 0.113 | 9.62 | 6.1 |
| 8.5 | 2.74 | 2.66 | 2.55 | 0.02 | 0.01 | -0.07 | 0.31 | 0.46 | 0.27 | -0.03 | 0.04 | 0.07 | 1.632 | 0.106 | 9.11 | 5.9 |
| 8.6 | 2.81 | 2.73 | 2.67 | 0.02 | 0.00 | -0.01 | 0.48 | 0.36 | 0.30 | -0.06 | 0.03 | -0.03 | 1.659 | 0.115 | 9.98 | 6.3 |
| 8.7 | 2.81 | 2.84 | 2.78 | 0.03 | -0.02 | -0.04 | 0.30 | 0.23 | 0.19 | 0.02 | 0.00 | 0.03 | 1.679 | 0.072 | 6.32 | 6.5 |
| 8.8 | 2.90 | 2.88 | 2.88 | 0.02 | 0.00 | -0.05 | 0.32 | 0.31 | 0.28 | 0.03 | -0.01 | 0.02 | 1.701 | 0.089 | 7.92 | 6.8 |
| 8.9 | 3.02 | 2.90 | 2.87 | -0.03 | 0.01 | -0.01 | 0.25 | 0.21 | 0.18 | 0.00 | -0.01 | 0.04 | 1.713 | 0.062 | 5.57 | 7.0 |
| 9.0 | 3.19 | 3.10 | 3.06 | -0.01 | 0.01 | -0.03 | 0.30 | 0.20 | 0.16 | -0.01 | -0.01 | 0.00 | 1.767 | 0.062 | 5.66 | 7.7 |
| 9.1 | 3.33 | 3.31 | 3.22 | 0.00 | 0.03 | -0.01 | 0.41 | 0.26 | 0.22 | 0.00 | 0.03 | -0.02 | 1.814 | 0.081 | 7.48 | 8.5 |
| 9.2 | 3.35 | 3.43 | 3.35 | -0.02 | -0.03 | 0.00 | 0.60 | 0.55 | 0.29 | 0.03 | 0.01 | -0.01 | 1.842 | 0.130 | 12.14 | 9.0 |
| 9.3 | 3.34 | 3.38 | 3.45 | -0.02 | -0.01 | 0.01 | 0.67 | 0.60 | 0.43 | -0.03 | 0.00 | 0.00 | 1.847 | 0.153 | 14.46 | 9.1 |
| 9.4 | 3.45 | 3.47 | 3.52 | -0.01 | -0.02 | 0.03 | 0.86 | 0.86 | 0.53 | -0.03 | -0.01 | 0.00 | 1.876 | 0.200 | 19.09 | 9.7 |
| 9.5 | 3.00 | 3.07 | 3.54 | 0.05 | 0.02 | -0.04 | 0.89 | 1.07 | 0.62 | -0.04 | -0.03 | 0.02 | 1.806 | 0.237 | 22.85 | 9.0 |
| 9.6 | 3.09 | 3.04 | 3.58 | 0.06 | -0.01 | 0.07 | 0.68 | 0.68 | 0.70 | -0.05 | 0.03 | -0.02 | 1.809 | 0.190 | 18.51 | 8.7 |
| 9.7 | 3.30 | 3.28 | 3.69 | 0.09 | -0.02 | 0.03 | 0.74 | 0.68 | 0.76 | 0.01 | 0.00 | 0.02 | 1.860 | 0.196 | 19.23 | 9.5 |
| 9.8 | 3.19 | 3.30 | 3.75 | -0.06 | -0.03 | 0.04 | 0.95 | 0.86 | 0.97 | 0.11 | -0.02 | 0.03 | 1.865 | 0.249 | 24.76 | 9.8 |
| 9.9 | 3.08 | 3.29 | 3.78 | -0.09 | 0.00 | 0.03 | 0.75 | 0.98 | 0.97 | -0.08 | -0.02 | 0.06 | 1.855 | 0.243 | 24.36 | 9.6 |
| 10.0 | 3.22 | 3.19 | 3.91 | -0.01 | 0.01 | -0.01 | 0.64 | 0.81 | 1.13 | 0.02 | -0.03 | 0.05 | 1.868 | 0.230 | 23.30 | 9.7 |
| 10.1 | 3.35 | 3.30 | 3.99 | -0.02 | 0.05 | -0.01 | 0.61 | 0.75 | 1.32 | -0.02 | -0.02 | 0.06 | 1.898 | 0.236 | 24.12 | 10.2 |
| 10.2 | 3.53 | 3.42 | 4.09 | -0.01 | 0.03 | -0.03 | 0.72 | 0.81 | 1.61 | 0.00 | 0.04 | 0.08 | 1.937 | 0.270 | 27.94 | 10.9 |
| 10.3 | 3.59 | 3.50 | 4.04 | 0.00 | 0.06 | -0.13 | 0.69 | 0.79 | 1.92 | -0.04 | 0.01 | 0.07 | 1.948 | 0.291 | 30.34 | 11.3 |
| 10.4 | 3.76 | 3.66 | 4.18 | 0.01 | 0.02 | -0.01 | 0.74 | 0.79 | 2.14 | -0.01 | 0.03 | -0.05 | 1.989 | 0.307 | 32.41 | 12.0 |
| 10.5 | 3.95 | 3.92 | 3.34 | 0.03 | 0.07 | -0.03 | 0.87 | 0.94 | 2.95 | -0.04 | 0.14 | 0.00 | 1.974 | 0.402 | 42.77 | 13.0 |
| 10.6 | 3.89 | 3.86 | 2.79 | 0.02 | -0.13 | -0.11 | 1.14 | 1.25 | 2.68 | 0.03 | 0.06 | 0.03 | 1.925 | 0.439 | 47.17 | 12.7 |
| 10.7 | 4.17 | 4.01 | 2.55 | 0.04 | -0.06 | -0.13 | 1.22 | 1.49 | 2.01 | 0.04 | 0.00 | -0.10 | 1.934 | 0.407 | 44.14 | 12.2 |
| 10.8 | 4.10 | 3.77 | 2.73 | -0.01 | -0.05 | 0.05 | 1.52 | 1.55 | 1.95 | 0.05 | 0.02 | -0.07 | 1.929 | 0.435 | 47.57 | 12.2 |
| 10.9 | 4.03 | 3.61 | 2.76 | -0.07 | -0.09 | -0.01 | 1.70 | 1.88 | 2.14 | 0.06 | 0.02 | -0.01 | 1.927 | 0.494 | 54.56 | 12.7 |
| 11.0 | 4.24 | 3.81 | 2.57 | -0.07 | -0.09 | -0.02 | 1.90 | 1.90 | 2.07 | -0.03 | -0.01 | -0.10 | 1.948 | 0.503 | 56.08 | 13.1 |
| 11.1 | 3.91 | 3.58 | 2.47 | -0.02 | -0.05 | 0.09 | 2.16 | 1.95 | 1.88 | -0.07 | -0.05 | -0.07 | 1.897 | 0.527 | 59.26 | 12.5 |
| 11.2 | 3.90 | 3.73 | 2.61 | 0.01 | -0.06 | 0.05 | 2.48 | 2.15 | 1.85 | -0.10 | -0.10 | -0.01 | 1.930 | 0.559 | 63.45 | 13.2 |
| 11.3 | 3.81 | 3.38 | 2.46 | 0.05 | 0.00 | 0.10 | 2.34 | 2.23 | 1.85 | -0.03 | -0.08 | -0.01 | 1.882 | 0.568 | 65.09 | 12.7 |
| 11.4 | 3.84 | 3.70 | 2.70 | 0.13 | 0.04 | -0.01 | 2.76 | 2.32 | 1.72 | 0.03 | -0.08 | 0.12 | 1.938 | 0.586 | 67.65 | 13.5 |
| 11.5 | 3.84 | 3.62 | 2.78 | 0.01 | 0.09 | -0.03 | 3.87 | 3.09 | 1.73 | 0.25 | -0.08 | 0.04 | 1.986 | 0.728 | 84.90 | 15.7 |
| 11.6 | 2.79 | 3.15 | 3.00 | 0.01 | 0.14 | -0.06 | 2.40 | 2.64 | 1.78 | -0.12 | -0.01 | 0.05 | 1.834 | 0.620 | 72.93 | 12.9 |
| 11.7 | 2.93 | 2.80 | 2.88 | 0.18 | 0.01 | -0.03 | 2.84 | 2.79 | 2.16 | -0.06 | 0.05 | -0.04 | 1.836 | 0.707 | 83.81 | 14.1 |
| 11.8 | 2.74 | 2.68 | 2.93 | 0.05 | 0.02 | -0.08 | 2.58 | 2.60 | 2.11 | 0.15 | -0.04 | -0.08 | 1.799 | 0.675 | 80.74 | 13.2 |
| 11.9 | 2.97 | 2.77 | 2.56 | 0.07 | 0.01 | -0.02 | 2.70 | 2.38 | 2.38 | 0.14 | 0.03 | -0.08 | 1.801 | 0.691 | 83.32 | 13.4 |
| 12.0 | 2.94 | 2.87 | 2.65 | 0.03 | -0.03 | -0.06 | 2.64 | 2.51 | 2.40 | 0.16 | -0.01 | -0.08 | 1.817 | 0.693 | 84.25 | 13.6 |
| 12.1 | 3.02 | 2.92 | 2.53 | -0.16 | -0.01 | 0.06 | 2.74 | 2.65 | 2.47 | 0.03 | 0.01 | -0.18 | 1.828 | 0.717 | 87.90 | 14.1 |
| 12.2 | 3.03 | 2.84 | 2.54 | -0.04 | -0.05 | 0.14 | 2.86 | 2.88 | 2.29 | 0.04 | -0.03 | -0.15 | 1.828 | 0.732 | 90.46 | 14.3 |
| 12.3 | 2.76 | 2.40 | 2.42 | -0.12 | 0.09 | 0.15 | 3.19 | 2.79 | 2.42 | 0.08 | -0.06 | 0.08 | 1.774 | 0.788 | 98.28 | 14.6 |
| 12.4 | 2.69 | 2.49 | 2.27 | -0.05 | 0.09 | 0.09 | 2.98 | 2.88 | 2.38 | -0.16 | 0.04 | 0.07 | 1.759 | 0.781 | 98.15 | 14.4 |
| 12.5 | 2.59 | 2.40 | 2.47 | -0.09 | -0.03 | -0.01 | 3.12 | 2.65 | 2.36 | -0.03 | 0.09 | 0.17 | 1.755 | 0.772 | 97.81 | 14.2 |
| 12.6 | 2.31 | 2.51 | 2.29 | 0.04 | -0.06 | -0.33 | 3.21 | 2.86 | 2.53 | -0.05 | -0.08 | -0.08 | 1.744 | 0.821 | 104.82 | 15.0 |
| 12.7 | 2.15 | 2.11 | 2.07 | -0.05 | 0.17 | 0.12 | 3.03 | 2.97 | 2.33 | 0.04 | -0.02 | -0.09 | 1.673 | 0.831 | 106.93 | 14.6 |
| 12.8 | 2.24 | 1.79 | 2.30 | -0.09 | 0.14 | 0.05 | 2.58 | 2.51 | 2.49 | -0.05 | 0.05 | 0.09 | 1.643 | 0.768 | 99.66 | 13.3 |
| 12.9 | 1.47 | 1.96 | 2.28 | 0.23 | -0.40 | -0.09 | 3.78 | 2.94 | 3.48 | -0.22 | 0.17 | -0.26 | 1.703 | 0.998 | 130.49 | 18.2 |
| 13.0 | 1.47 | 1.81 | 1.45 | 0.15 | 0.11 | 0.24 | 2.92 | 2.93 | 2.37 | 0.17 | 0.00 | 0.23 | 1.538 | 0.890 | 117.31 | 15.0 |
| 13.1 | 1.47 | 1.56 | 1.68 | -0.14 | -0.02 | 0.05 | 2.61 | 2.35 | 2.17 | 0.14 | 0.08 | 0.09 | 1.486 | 0.799 | 106.05 | 12.9 |
| 13.2 | 1.44 | 1.55 | 1.68 | -0.04 | -0.05 | -0.04 | 2.57 | 2.51 | 2.32 | -0.04 | 0.08 | 0.08 | 1.495 | 0.825 | 110.43 | 13.4 |
| 13.3 | 1.66 | 1.69 | 1.80 | 0.00 | -0.04 | 0.02 | 2.45 | 2.19 | 2.18 | -0.07 | -0.02 | 0.03 | 1.511 | 0.752 | 101.37 | 12.0 |
| 13.4 | 1.65 | 1.56 | 1.76 | 0.00 | -0.02 | -0.03 | 2.63 | 2.37 | 2.34 | -0.13 | 0.02 | 0.07 | 1.518 | 0.805 | 109.30 | 13.1 |
| 13.5 | 1.50 | 1.70 | 1.65 | 0.02 | 0.05 | 0.01 | 2.72 | 2.41 | 2.48 | -0.01 | 0.02 | -0.01 | 1.520 | 0.834 | 114.16 | 13.7 |
| 13.6 | 1.45 | 1.66 | 1.55 | 0.07 | 0.04 | 0.02 | 2.62 | 2.37 | 2.36 | -0.01 | 0.05 | 0.01 | 1.493 | 0.820 | 113.07 | 13.3 |
| 13.7 | 1.26 | 1.68 | 1.36 | 0.01 | 0.00 | -0.01 | 2.58 | 2.30 | 2.28 | 0.02 | 0.06 | 0.03 | 1.452 | 0.822 | 114.18 | 13.2 |
| 13.8 | 1.23 | 1.56 | 1.42 | 0.01 | -0.04 | 0.00 | 2.38 | 2.31 | 2.18 | 0.04 | 0.07 | 0.02 | 1.430 | 0.801 | 112.08 | 12.7 |
| 13.9 | 1.41 | 1.72 | 1.61 | 0.01 | -0.10 | 0.03 | 2.26 | 2.33 | 2.00 | 0.02 | 0.04 | 0.02 | 1.464 | 0.750 | 105.69 | 11.8 |
| 14.0 | 1.30 | 1.46 | 1.54 | -0.01 | -0.05 | 0.01 | 2.23 | 2.39 | 1.99 | -0.06 | -0.02 | 0.07 | 1.425 | 0.774 | 109.78 | 12.0 |
| 14.1 | 1.56 | 1.43 | 1.61 | 0.05 | -0.05 | -0.04 | 2.28 | 2.27 | 2.04 | -0.01 | -0.02 | 0.02 | 1.451 | 0.757 | 108.23 | 11.8 |
| 14.2 | 1.46 | 1.45 | 1.67 | 0.05 | 0.02 | 0.02 | 2.28 | 2.17 | 1.98 | -0.02 | 0.00 | 0.03 | 1.442 | 0.743 | 106.92 | 11.5 |
| 14.3 | 1.36 | 1.55 | 1.85 | 0.01 | -0.01 | 0.01 | 2.42 | 2.18 | 2.12 | 0.02 | 0.05 | 0.07 | 1.472 | 0.761 | 110.32 | 12.1 |
| 14.4 | 1.15 | 1.41 | 1.73 | -0.01 | -0.02 | -0.08 | 2.30 | 2.30 | 2.38 | -0.01 | 0.02 | 0.07 | 1.442 | 0.806 | 117.66 | 12.9 |
| 14.5 | 1.34 | 1.56 | 1.21 | 0.05 | -0.13 | -0.07 | 2.22 | 2.24 | 2.53 | 0.02 | 0.00 | 0.05 | 1.427 | 0.816 | 119.89 | 13.0 |
| 14.6 | 1.35 | 1.49 | 1.49 | 0.00 | -0.02 | -0.12 | 2.23 | 2.24 | 2.23 | 0.04 | -0.09 | -0.07 | 1.433 | 0.779 | 115.29 | 12.2 |
| 14.7 | 1.13 | 1.34 | 1.17 | 0.00 | 0.01 | 0.01 | 2.26 | 2.33 | 2.26 | 0.04 | -0.04 | -0.10 | 1.379 | 0.829 | 123.48 | 13.1 |
| 14.8 | 1.30 | 1.37 | 1.32 | -0.02 | 0.02 | -0.02 | 2.07 | 2.16 | 2.33 | 0.02 | 0.07 | 0.05 | 1.394 | 0.784 | 117.64 | 12.1 |
| 14.9 | 1.29 | 1.33 | 1.09 | -0.03 | -0.03 | 0.00 | 2.08 | 2.24 | 2.18 | 0.07 | -0.05 | -0.08 | 1.365 | 0.793 | 119.76 | 12.3 |
| 15.0 | 1.42 | 1.31 | 1.06 | -0.05 | -0.08 | -0.02 | 2.12 | 2.17 | 2.08 | 0.03 | -0.05 | -0.01 | 1.365 | 0.777 | 118.12 | 12.0 |
| 15.5 | 1.50 | 1.31 | 1.25 | -0.09 | -0.01 | -0.08 | 2.57 | 2.41 | 1.86 | -0.11 | 0.04 | -0.05 | 1.414 | 0.806 | 126.67 | 12.6 |
| 16.0 | 0.73 | 0.95 | 1.17 | 0.03 | 0.02 | 0.11 | 2.46 | 2.06 | 2.07 | 0.03 | -0.05 | -0.01 | 1.293 | 0.851 | 137.98 | 13.6 |
| 16.5 | 0.34 | 0.88 | 1.28 | 0.01 | -0.11 | -0.04 | 2.01 | 2.04 | 2.11 | 0.02 | -0.09 | -0.06 | 1.234 | 0.830 | 138.87 | 13.7 |
| 17.0 | 0.50 | 0.78 | 0.72 | 0.00 | 0.05 | -0.02 | 1.70 | 2.16 | 2.20 | 0.01 | -0.04 | 0.04 | 1.182 | 0.855 | 147.31 | 14.0 |
| 17.5 | 0.65 | 0.69 | 0.40 | 0.03 | -0.04 | -0.02 | 1.78 | 1.84 | 1.91 | 0.07 | 0.03 | 0.03 | 1.120 | 0.822 | 145.76 | 13.4 |
| 18.0 | 0.73 | 0.70 | 0.65 | -0.06 | 0.03 | 0.08 | 1.68 | 1.76 | 1.68 | 0.02 | -0.02 | 0.01 | 1.125 | 0.758 | 138.34 | 11.6 |
| 18.5 | 0.64 | 0.69 | 0.67 | 0.02 | 0.03 | 0.03 | 1.79 | 1.89 | 1.91 | 0.02 | 0.01 | 0.00 | 1.149 | 0.810 | 151.87 | 12.9 |
| 19.0 | 0.43 | 0.54 | 0.49 | 0.00 | -0.03 | -0.03 | 1.72 | 1.87 | 1.86 | -0.06 | -0.02 | -0.04 | 1.088 | 0.834 | 160.67 | 13.9 |
| 19.5 | 0.49 | 0.41 | 0.27 | -0.04 | -0.02 | 0.02 | 1.70 | 1.71 | 1.74 | -0.01 | 0.02 | 0.01 | 1.038 | 0.828 | 163.64 | 14.2 |
| 20.0 | 0.27 | 0.20 | 0.12 | -0.01 | -0.03 | -0.03 | 1.71 | 1.74 | 1.52 | 0.03 | -0.05 | -0.02 | 0.964 | 0.858 | 173.85 | 16.1 |
| 20.5 | 0.11 | 0.09 | 0.00 | -0.02 | 0.01 | 0.01 | 1.46 | 1.54 | 1.40 | 0.00 | 0.00 | -0.02 | 0.876 | 0.837 | 173.92 | 17.0 |
| 21.0 | 0.13 | 0.02 | 0.14 | 0.02 | 0.03 | -0.01 | 1.41 | 1.50 | 1.13 | 0.03 | 0.00 | 0.01 | 0.849 | 0.792 | 168.58 | 16.0 |
| 21.5 | 0.06 | -0.03 | 0.11 | 0.03 | 0.00 | 0.00 | 1.31 | 1.37 | 1.21 | 0.02 | 0.01 | 0.00 | 0.821 | 0.790 | 172.26 | 16.7 |
| 22.0 | 0.05 | 0.01 | 0.13 | 0.00 | 0.03 | 0.00 | 1.24 | 1.18 | 1.00 | 0.01 | 0.01 | -0.01 | 0.775 | 0.733 | 163.48 | 15.9 |
| 22.5 | 0.02 | 0.06 | 0.21 | -0.03 | 0.00 | 0.01 | 1.07 | 1.07 | 0.95 | 0.00 | 0.02 | -0.02 | 0.753 | 0.686 | 156.48 | 15.0 |
| 23.0 | 0.00 | -0.08 | 0.20 | -0.02 | -0.02 | 0.01 | 0.97 | 1.02 | 0.92 | -0.03 | 0.01 | -0.04 | 0.710 | 0.682 | 159.02 | 16.3 |
| 23.5 | -0.03 | -0.05 | 0.22 | -0.01 | -0.03 | 0.02 | 0.88 | 0.88 | 0.91 | -0.01 | -0.02 | -0.01 | 0.685 | 0.651 | 155.06 | 16.3 |
| 24.0 | 0.00 | -0.05 | 0.19 | 0.01 | 0.01 | 0.00 | 0.74 | 0.80 | 0.89 | -0.03 | -0.02 | -0.01 | 0.654 | 0.618 | 150.26 | 16.4 |
| 24.5 | 0.04 | 0.02 | 0.16 | 0.00 | 0.03 | 0.00 | 0.63 | 0.68 | 0.85 | 0.02 | 0.00 | 0.01 | 0.631 | 0.569 | 141.28 | 15.8 |
| 25.0 | 0.09 | 0.03 | 0.06 | 0.03 | 0.01 | -0.01 | 0.60 | 0.58 | 0.78 | 0.00 | 0.00 | 0.01 | 0.600 | 0.546 | 138.42 | 16.2 |

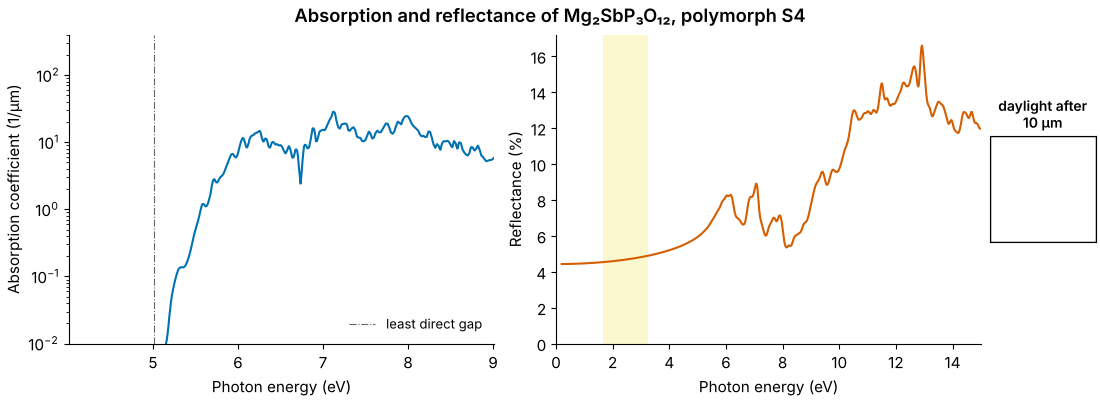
The absorption coefficient of the mean permittivity (left), and the reflectance face on as a mean over polarisations, smoothed by 0.05 eV (middle), moved up by 1.19 eV to HSE06's gap. Yellow marks the visible range. The square is the colour of daylight after 10 µm of the crystal, with no loss to reflection.

Daylight that has passed 10 µm of the crystal has the CIELAB coordinates L* 100, a* 0, b* 0, which is colourless. With no shift it has L* 100, a* 0, b* 0, which is colourless. Daylight and the eye are the CIE's standards, D65 and the observer of 1931.

These are the most prominent peaks of the mean ε₂ between bands below 15 eV, after smoothing by 0.1 eV. The shares are those of the transitions within 0.25 eV of each, by the shells on which they start and end.

| Energy (eV) | ε₂ | Largest shares |
| --- | --- | --- |
| 6.20 | 0.63 | O p → Sb s 40%, O p → O p 38% and O p → O s 11% |
| 7.12 | 0.92 | O p → Sb s 39%, O p → O p 37% and O p → O s 12% |
| 7.94 | 0.79 | O p → Sb s 37%, O p → O p 36% and O p → O s 13% |
| 12.88 | 2.88 | O p → O p 35%, O p → P p 11% and O p → Sb p 11% |

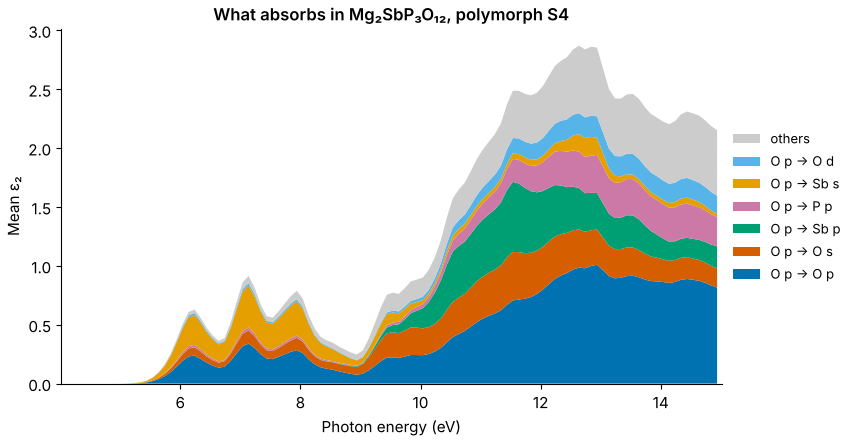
The mean ε₂, moved up by 1.19 eV to HSE06's gap, smoothed by 0.1 eV and split by the shells on which its transitions start and end. The shares are those at the coarser mesh's points, by the states' weights in the atoms' spheres.

#### Energy loss and films

A fast electron loses energy in proportion to −Im(1/ε), which peaks at a plasmon, where ε₁ passes through zero. A peak at which ε₁ stays far from zero comes from transitions between bands, and the main plasmon can lie above the range shown. Local fields, which are left out, move such peaks, and transitions above 30 eV count here only by their static part. The curve is highest near the end of its range, and isn't reliable there, since local fields can damp such a rise strongly and the calculated bands are running out.

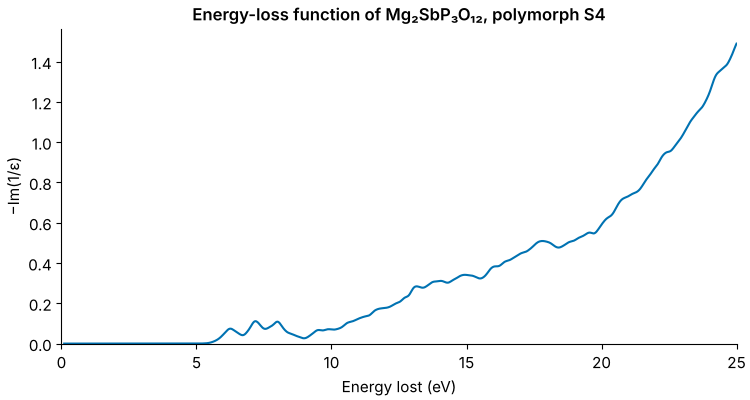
The loss function of the mean permittivity, as fast electrons would see it at small angles, moved up by 1.19 eV to HSE06's gap, smoothed by 0.1 eV.

A free-standing film of thickness d passes the share |(1 − r²) e^(iδ) / (1 − r² e^(2iδ))|² of the light, with r = (√ε − 1)/(√ε + 1) and δ = 2π √ε d/λ. The table gives it in %, for the mean permittivity.

| Wavelength (nm) | 50 nm | 200 nm | 1000 nm |
| --- | --- | --- | --- |
| 193 | 57.6 | 12.0 | 0.0 |
| 248 | 83.1 | 82.5 | 87.6 |
| 355 | 82.4 | 91.4 | 96.6 |
| 405 | 84.2 | 82.7 | 88.8 |
| 486 | 87.2 | 89.1 | 84.5 |
| 589 | 90.2 | 99.5 | 90.7 |
| 656 | 91.6 | 99.3 | 88.7 |
| 1064 | 96.4 | 84.4 | 97.8 |
| 1550 | 98.2 | 85.1 | 99.9 |
| 2500 | 99.3 | 91.4 | 92.3 |

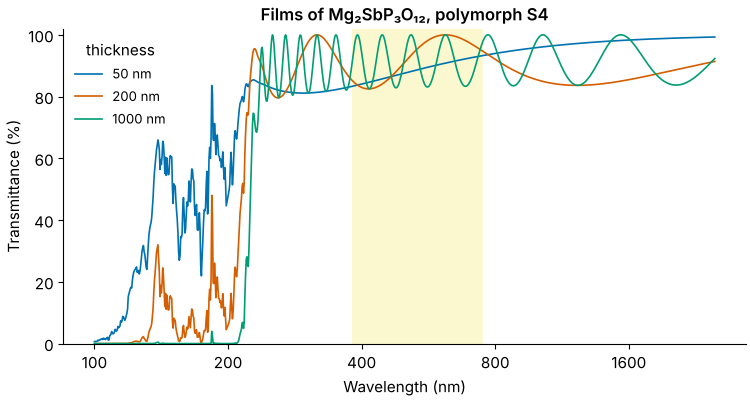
The transmittance of free-standing films of fine grains, with their interference fringes, moved up by 1.19 eV to HSE06's gap. Yellow marks the visible range.

#### Refractive index

Under the gap the principal indices are the roots of the tensor's eigenvalues, and the birefringence is the greatest less the least. The lattice's part, which lowers the index in the infrared, is left out.

| Wavelength (nm) | Least | Middle | Greatest | Mean | Birefringence |
| --- | --- | --- | --- | --- | --- |
| 355 | 1.565 | 1.572 | 1.586 | 1.574 | 0.020 |
| 405 | 1.555 | 1.562 | 1.573 | 1.563 | 0.018 |
| 486 | 1.546 | 1.553 | 1.561 | 1.553 | 0.015 |
| 589 | 1.540 | 1.546 | 1.553 | 1.546 | 0.014 |
| 656 | 1.537 | 1.544 | 1.550 | 1.544 | 0.013 |
| 1064 | 1.531 | 1.537 | 1.543 | 1.537 | 0.012 |
| 1550 | 1.529 | 1.535 | 1.540 | 1.535 | 0.012 |
| 2500 | 1.528 | 1.534 | 1.539 | 1.534 | 0.012 |
| 5000 | 1.527 | 1.534 | 1.538 | 1.533 | 0.011 |

The Abbe number is (n₅₈₉ − 1)/(n₄₈₆ − n₆₅₆) = 0.5465/0.00960 = 57. Infrared phonons and excitons, which are missing, would both lower it.

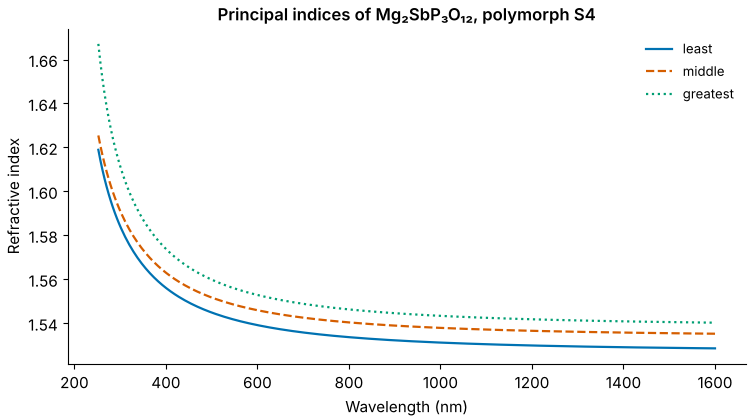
The three principal refractive indices where the crystal doesn't absorb by direct transitions, moved up by 1.19 eV to HSE06's gap. The lattice's part is left out.

Up to 3.76 eV the mean permittivity fits Sellmeier's form n² = 1.6722 + 0.6777 λ²/(λ² − 0.02009), with λ in µm, and misses by 7.1e-05 as a root mean square. From it come the group index, n − λ dn/dλ, and the dispersion of the group velocity, λ³/(2πc²) d²n/dλ². The lattice's part, which turns the dispersion negative in the infrared, is left out.

| Wavelength (nm) | Index | Group index | Dispersion (fs²/mm) |
| --- | --- | --- | --- |
| 355 | 1.574 | 1.671 | 226 |
| 405 | 1.563 | 1.632 | 174 |
| 486 | 1.553 | 1.598 | 128 |
| 589 | 1.546 | 1.575 | 96 |
| 656 | 1.544 | 1.566 | 83 |
| 1064 | 1.537 | 1.545 | 47 |
| 1550 | 1.535 | 1.539 | 31 |
| 2500 | 1.534 | 1.535 | 19 |

#### Excitons

The band structure's run gave the edges' curvatures along x, y and z, as inverse masses in units of the free electron's: 0.357, 0.220, 0.031 for holes and 0.882, 0.840, 0.325 for electrons. Their means are 0.203 and 0.682, so the reduced mass is μ = 1/(0.203 + 0.682) = 1.130. With the electronic permittivity ε = 2.35, the hydrogen model binds an exciton by 13.606 eV × μ/ε² = 2784 meV, at a radius of 0.529 Å × ε/μ = 1.1 Å. That radius is under 8 Å, the least at which the model is trusted here, so the number only says that the exciton is tightly bound.

#### Error bars

Each value was found again from the coarser mesh's spectrum, and with the gap raised by its own error bar. Its error bar is the root of the sum of the two changes' squares. That covers the sampling of the Brillouin zone alone. The last column has each value with r²SCAN+rVV10's own gap, and so shows how much it hangs on the functional. Neither covers excitons, local fields or the lattice's motion.

|  | Finer mesh | Coarser mesh | Gap raised by its error bar | ± | With no shift |
| --- | --- | --- | --- | --- | --- |
| Mean electronic permittivity after the shift | 2.350 | 2.350 | 2.348 | 0.002 | 2.486 |
| Least principal permittivity | 2.331 | 2.332 | 2.330 | 0.002 | 2.462 |
| Greatest principal permittivity | 2.366 | 2.367 | 2.364 | 0.002 | 2.510 |
| Mean index at 589 nm | 1.5465 | 1.5465 | 1.5458 | 0.0007 | 1.5968 |
| Birefringence at 589 nm without local fields | 0.0138 | 0.0138 | 0.0138 | 0.0001 | 0.0202 |
| Abbe number | 56.9 | 56.9 | 57.2 | 0.3 | 39.8 |
| Energy at which absorption first reaches 1 per µm (eV) | 5.563 | 5.551 | 5.579 | 0.021 | 4.400 |
| Absorption 0.5 eV above the least direct gap (1/µm) | 0.56 | 0.69 | 0.56 | 0.13 | 0.43 |
| Absorption 1 eV above the least direct gap (1/µm) | 7.93 | 9.44 | 7.94 | 1.51 | 6.17 |
| Reflectance at 589 nm (%) | 4.61 | 4.61 | 4.60 | 0.01 | 5.28 |

The error bar of HSE06's gaps is the 0.0175 eV between its two meshes, and covers the mesh alone.

#### Limits

The shift rests on HSE06. Another hybrid can give another gap, which the error bars don't cover.

The exciton's radius is too small for the hydrogen model, so its binding is only a rough size.

Local fields differ between the axes, so they can change the birefringence by far more than its error bar here. A self-consistent response to a field includes them, and this spectrum doesn't.



Further known sources of error: the limited number of empty bands.

## Carrier masses of Mg2SbP3O12 (S4)

The bands are VASP's, in r²SCAN, with a Hubbard U where the polymorph has one.

The values are those of state S4, which stands for the polymorph.

### The bands

The cell, in Å, is the one relaxed in r²SCAN+rVV10, with 36 atoms. Tensors below are in its Cartesian frame, directions in square brackets are the nearest short multiples of its vectors, within 8°, and k-points are fractions of its reciprocal vectors.

```
    4.9002     0.0001     0.0014
   -0.0055     8.3867    -0.0030
   -2.4307    -2.7971    11.9253
```

The density was found in r²SCAN without spin–orbit coupling, in VASP, with plane waves to 500 eV on a 5×3×3 mesh. rVV10, which serves the forces, is left out.

VASP printed these iterations, with the energy, its change and the residuals:

```
       N       E                     dE             d eps       ncg     rms          rms(c)
DAV:   1    -0.353289162142E+03   -0.35329E+03   -0.65986E+00 11760   0.173E+01    0.338E+00
DAV:   2    -0.353245805182E+03    0.43357E-01   -0.90141E-01 12280   0.741E+00    0.234E+00
DAV:   3    -0.353237926089E+03    0.78791E-02   -0.19657E-01 12624   0.372E+00    0.117E+00
DAV:   4    -0.353236434174E+03    0.14919E-02   -0.27229E-02 12424   0.138E+00    0.589E-01
DAV:   5    -0.353235825393E+03    0.60878E-03   -0.25815E-03 11600   0.489E-01    0.163E-01
DAV:   6    -0.353235486439E+03    0.33895E-03   -0.12981E-03 11696   0.342E-01    0.112E-01
DAV:   7    -0.353235206501E+03    0.27994E-03   -0.11405E-04  6368   0.211E-01    0.380E-02
DAV:   8    -0.353235160741E+03    0.45760E-04   -0.28862E-04  7344   0.147E-01    0.549E-02
DAV:   9    -0.353235165821E+03   -0.50792E-05   -0.65340E-05  5576   0.122E-01
   1 F= -.35323517E+03 E0= -.35323517E+03  d E =-.682568E-17
```

Transport needs the bands' slopes within a few kT of each edge, which a uniform mesh smooths over where a valley is narrow. So the levels were found on an 8×6×4 mesh. No band bends sharply enough near an edge to need a finer spacing there. The mesh has 100 distinct k-points. 15 valence and 2 conduction bands come within 1.2 eV of the edges, and BoltzTraP2 fitted each by a Fourier series that reaches 90 Å in real space. The density, the levels and the fit took 2110 s on 16 CPUs (AMD EPYC).

These are the levels in eV that VASP returned at those k-points, beginning with the nearest to either edge. V1 is the highest valence level and C1 the lowest conduction level.

| k | V3 | V2 | V1 | C1 | C2 |
| --- | --- | --- | --- | --- | --- |
| (0, 0, 0) | 0.5763 | 0.7820 | 0.9391 | 4.7803 | 5.3526 |
| (0, 0, 0.25) | 0.5981 | 0.7865 | 0.9375 | 4.7964 | 5.3553 |
| (0, 0, 0.5) | 0.6123 | 0.7916 | 0.9357 | 4.8126 | 5.3582 |
| (0, 0.167, 0) | 0.5817 | 0.7884 | 0.9269 | 4.8255 | 5.3543 |
| (0, 0.167, 0.25) | 0.6205 | 0.7915 | 0.9258 | 4.8425 | 5.3577 |
| (0, 0.167, −0.25) | 0.6014 | 0.7882 | 0.9257 | 4.8333 | 5.3562 |
| (0, 0.167, 0.5) | 0.6295 | 0.7914 | 0.9244 | 4.8502 | 5.3597 |
| (0.125, 0, 0) | 0.5831 | 0.7445 | 0.9064 | 4.8558 | 5.3628 |
| (0.125, 0, −0.25) | 0.5842 | 0.7530 | 0.9063 | 4.8620 | 5.3635 |
| (0.125, 0, 0.25) | 0.6027 | 0.7519 | 0.9037 | 4.8712 | 5.3666 |
| (0.125, 0, 0.5) | 0.6017 | 0.7606 | 0.9033 | 4.8773 | 5.3674 |
| (0, 0.333, 0) | 0.6005 | 0.8116 | 0.8944 | 4.9197 | 5.3538 |
| (0, 0.333, 0.25) | 0.6281 | 0.8112 | 0.8944 | 4.9291 | 5.3573 |
| (0.125, −0.167, −0.25) | 0.6125 | 0.7578 | 0.8943 | 4.8983 | 5.3669 |
| (0.125, −0.167, 0) | 0.5813 | 0.7515 | 0.8942 | 4.8892 | 5.3652 |
| (0, 0.333, 0.5) | 0.6267 | 0.8103 | 0.8937 | 4.9302 | 5.3588 |
| (0.125, 0.167, 0) | 0.5986 | 0.7506 | 0.8937 | 4.8930 | 5.3688 |
| (0.125, 0.167, −0.25) | 0.5950 | 0.7528 | 0.8936 | 4.8928 | 5.3683 |
| (0, 0.333, −0.25) | 0.5970 | 0.8107 | 0.8935 | 4.9208 | 5.3552 |
| (0.125, −0.167, 0.25) | 0.6126 | 0.7514 | 0.8925 | 4.8990 | 5.3683 |
| (0.125, −0.167, 0.5) | 0.6288 | 0.7582 | 0.8925 | 4.9081 | 5.3702 |
| (0.125, 0.167, 0.25) | 0.6264 | 0.7561 | 0.8917 | 4.9064 | 5.3728 |
| (0.125, 0.167, 0.5) | 0.6228 | 0.7582 | 0.8916 | 4.9062 | 5.3723 |
| (0.125, −0.333, −0.25) | 0.6268 | 0.7757 | 0.8617 | 4.9666 | 5.3741 |
| (0.125, −0.333, 0.5) | 0.6331 | 0.7741 | 0.8616 | 4.9698 | 5.3763 |
| (0.125, 0.333, 0) | 0.6125 | 0.7741 | 0.8606 | 4.9647 | 5.3757 |
| (0.125, −0.333, 0) | 0.5963 | 0.7754 | 0.8606 | 4.9609 | 5.3724 |
| (0.125, −0.333, 0.25) | 0.6092 | 0.7738 | 0.8605 | 4.9642 | 5.3746 |
| (0.125, 0.333, −0.25) | 0.5953 | 0.7751 | 0.8603 | 4.9621 | 5.3748 |
| (0.125, 0.333, 0.25) | 0.6318 | 0.7753 | 0.8600 | 4.9708 | 5.3790 |
| (0.125, 0.333, 0.5) | 0.6207 | 0.7761 | 0.8597 | 4.9683 | 5.3780 |
| (0, 0.5, 0.5) | 0.6046 | 0.8474 | 0.8547 | 4.9736 | 5.3553 |
| (0, 0.5, 0.25) | 0.6051 | 0.8477 | 0.8544 | 4.9715 | 5.3530 |
| (0, 0.5, 0) | 0.6037 | 0.8484 | 0.8543 | 4.9696 | 5.3508 |
| (0.25, 0, −0.25) | 0.5881 | 0.6992 | 0.8325 | 4.9964 | 5.3973 |
| (0.25, 0, 0) | 0.6025 | 0.6896 | 0.8310 | 4.9964 | 5.3982 |
| (0.25, 0, 0.5) | 0.5720 | 0.7133 | 0.8303 | 5.0019 | 5.3999 |
| (0.25, 0, 0.25) | 0.5932 | 0.7055 | 0.8288 | 5.0019 | 5.4007 |
| (0.25, −0.167, −0.25) | 0.6074 | 0.6999 | 0.8208 | 5.0137 | 5.4035 |
| (0.125, 0.5, 0.5) | 0.6052 | 0.8144 | 0.8196 | 5.0016 | 5.3790 |
| (0.25, −0.167, 0.5) | 0.6145 | 0.7047 | 0.8196 | 5.0174 | 5.4057 |
| (0.125, 0.5, 0.25) | 0.6042 | 0.8138 | 0.8191 | 5.0012 | 5.3788 |
| (0.25, 0.167, −0.25) | 0.6054 | 0.6901 | 0.8191 | 5.0117 | 5.4053 |
| (0.25, −0.167, 0) | 0.6029 | 0.6899 | 0.8191 | 5.0116 | 5.4033 |
| (0.125, 0.5, −0.25) | 0.6031 | 0.8146 | 0.8189 | 4.9999 | 5.3768 |
| (0.125, 0.5, 0) | 0.6037 | 0.8138 | 0.8186 | 4.9995 | 5.3767 |
| (0.25, 0.167, 0) | 0.6179 | 0.6899 | 0.8183 | 5.0142 | 5.4072 |
| (0.25, 0.167, 0.5) | 0.6118 | 0.7011 | 0.8182 | 5.0156 | 5.4072 |
| (0.25, −0.167, 0.25) | 0.6141 | 0.6949 | 0.8180 | 5.0153 | 5.4053 |
| (0.25, 0.167, 0.25) | 0.6219 | 0.7012 | 0.8173 | 5.0181 | 5.4090 |
| (0.25, −0.333, 0.5) | 0.6331 | 0.7018 | 0.7891 | 5.0466 | 5.4193 |
| (0.25, −0.333, −0.25) | 0.6263 | 0.7031 | 0.7883 | 5.0455 | 5.4184 |
| (0.25, −0.333, 0.25) | 0.6198 | 0.7020 | 0.7867 | 5.0449 | 5.4188 |
| (0.25, 0.333, 0.25) | 0.6348 | 0.7039 | 0.7862 | 5.0474 | 5.4222 |
| (0.25, −0.333, 0) | 0.6065 | 0.7035 | 0.7860 | 5.0440 | 5.4181 |
| (0.25, 0.333, 0) | 0.6283 | 0.7021 | 0.7859 | 5.0464 | 5.4216 |
| (0.25, 0.333, 0.5) | 0.6216 | 0.7035 | 0.7854 | 5.0451 | 5.4203 |
| (0.25, 0.333, −0.25) | 0.6104 | 0.7020 | 0.7852 | 5.0441 | 5.4197 |
| (0.375, 0, 0.5) | 0.5742 | 0.7071 | 0.7650 | 5.0841 | 5.4413 |
| (0.375, 0, −0.25) | 0.5958 | 0.6961 | 0.7642 | 5.0835 | 5.4411 |
| (0.375, 0, 0.25) | 0.5861 | 0.7038 | 0.7618 | 5.0841 | 5.4418 |
| (0.375, 0, 0) | 0.6056 | 0.6915 | 0.7608 | 5.0835 | 5.4416 |
| (0.375, −0.167, 0.5) | 0.5913 | 0.6960 | 0.7538 | 5.0903 | 5.4458 |
| (0.375, 0.167, 0.5) | 0.5912 | 0.6901 | 0.7527 | 5.0891 | 5.4462 |
| (0.375, −0.167, −0.25) | 0.5977 | 0.6901 | 0.7526 | 5.0901 | 5.4457 |
| (0.375, 0.167, 0.25) | 0.5993 | 0.6921 | 0.7515 | 5.0897 | 5.4470 |
| (0.375, 0.167, −0.25) | 0.6055 | 0.6816 | 0.7504 | 5.0890 | 5.4465 |
| (0.375, −0.167, 0.25) | 0.6006 | 0.6879 | 0.7501 | 5.0897 | 5.4458 |
| (0.375, −0.167, 0) | 0.6086 | 0.6801 | 0.7490 | 5.0895 | 5.4457 |
| (0.375, 0.167, 0) | 0.6132 | 0.6836 | 0.7489 | 5.0896 | 5.4473 |
| (0.25, 0.5, −0.25) | 0.5994 | 0.7387 | 0.7463 | 5.0607 | 5.4266 |
| (0.25, 0.5, 0.5) | 0.6009 | 0.7402 | 0.7461 | 5.0604 | 5.4265 |
| (0.25, 0.5, 0) | 0.6058 | 0.7389 | 0.7453 | 5.0611 | 5.4273 |
| (0.25, 0.5, 0.25) | 0.6042 | 0.7408 | 0.7447 | 5.0608 | 5.4272 |
| (0.5, 0, 0.5) | 0.5604 | 0.7223 | 0.7346 | 5.1085 | 5.4575 |
| (0.5, 0, 0.25) | 0.5752 | 0.7186 | 0.7303 | 5.1082 | 5.4576 |
| (0.5, 0, 0) | 0.5877 | 0.7149 | 0.7250 | 5.1078 | 5.4577 |
| (0.375, −0.333, 0.5) | 0.6217 | 0.6617 | 0.7248 | 5.1015 | 5.4554 |
| (0.375, −0.333, −0.25) | 0.6190 | 0.6633 | 0.7230 | 5.1018 | 5.4558 |
| (0.5, 0.167, 0.5) | 0.5700 | 0.7086 | 0.7220 | 5.1117 | 5.4607 |
| (0.375, 0.333, 0.25) | 0.6284 | 0.6595 | 0.7208 | 5.1007 | 5.4562 |
| (0.5, 0.167, 0.25) | 0.5778 | 0.7072 | 0.7191 | 5.1116 | 5.4609 |
| (0.375, 0.333, 0.5) | 0.6246 | 0.6576 | 0.7190 | 5.1003 | 5.4556 |
| (0.375, −0.333, 0.25) | 0.6228 | 0.6572 | 0.7188 | 5.1007 | 5.4552 |
| (0.375, 0.333, 0) | 0.6365 | 0.6578 | 0.7178 | 5.1013 | 5.4570 |
| (0.375, −0.333, 0) | 0.6173 | 0.6591 | 0.7172 | 5.1012 | 5.4557 |
| (0.5, 0.167, −0.25) | 0.5856 | 0.7041 | 0.7163 | 5.1114 | 5.4608 |
| (0.375, 0.333, −0.25) | 0.6297 | 0.6580 | 0.7160 | 5.1009 | 5.4564 |
| (0.5, 0.167, 0) | 0.5940 | 0.7022 | 0.7131 | 5.1113 | 5.4610 |
| (0.5, 0.333, 0.5) | 0.5972 | 0.6727 | 0.6896 | 5.1182 | 5.4669 |
| (0.375, 0.5, −0.25) | 0.6109 | 0.6694 | 0.6887 | 5.1072 | 5.4610 |
| (0.5, 0.333, 0.25) | 0.5957 | 0.6740 | 0.6881 | 5.1183 | 5.4672 |
| (0.375, 0.5, 0.5) | 0.6074 | 0.6718 | 0.6861 | 5.1064 | 5.4602 |
| (0.375, 0.5, 0) | 0.6133 | 0.6724 | 0.6830 | 5.1071 | 5.4612 |
| (0.5, 0.333, −0.25) | 0.6108 | 0.6686 | 0.6822 | 5.1181 | 5.4670 |
| (0.5, 0.333, 0) | 0.6102 | 0.6694 | 0.6811 | 5.1181 | 5.4673 |
| (0.375, 0.5, 0.25) | 0.6137 | 0.6732 | 0.6806 | 5.1062 | 5.4603 |
| (0.5, 0.5, 0.5) | 0.6253 | 0.6358 | 0.6594 | 5.1215 | 5.4700 |
| (0.5, 0.5, 0.25) | 0.6273 | 0.6368 | 0.6548 | 5.1215 | 5.4702 |
| (0.5, 0.5, 0) | 0.6296 | 0.6376 | 0.6501 | 5.1215 | 5.4704 |

BoltzTraP2 returned 0.9391 eV for the valence band's top and 4.7803 eV for the conduction band's bottom. Their difference is a gap of 3.841 eV, against 3.824 eV in the run that relaxed the cell, which had rVV10 and other settings. A semilocal gap is too narrow, and a hybrid functional widens it by mixing in exact exchange. In separate runs in our DFT code, the dielectric-dependent hybrid of r²SCAN made this state's gap 3.256 eV wider than r²SCAN did, so for transport the two sides were moved that much further apart. That matters only for carriers that heat excites across it, and leaves the masses as they are.

A series can swing between its points, so 24 further k-points beside the edges were calculated and kept out of the fit:

| k | V1 calculated | V1 fitted | C1 calculated | C1 fitted |
| --- | --- | --- | --- | --- |
| (−0.004, 0.007, 0.018) | 0.9390 | 0.9390 | 4.7805 | 4.7806 |
| (0.02, −0.019, 0.013) | 0.9381 | 0.9380 | 4.7830 | 4.7831 |
| (0.012, 0.047, −0.048) | 0.9378 | 0.9375 | 4.7851 | 4.7852 |
| (0.051, −0.038, −0.088) | 0.9328 | 0.9325 | 4.7980 | 4.7983 |
| (−0.004, 0.007, 0.268) | 0.9372 | 0.9373 | 4.7984 | 4.7984 |
| (0.02, −0.019, 0.263) | 0.9361 | 0.9361 | 4.8006 | 4.8006 |
| (0.012, 0.047, 0.202) | 0.9365 | 0.9363 | 4.7983 | 4.7983 |
| (0.051, −0.038, 0.162) | 0.9316 | 0.9313 | 4.8045 | 4.8049 |
| (−0.004, 0.007, −0.482) | 0.9356 | 0.9356 | 4.8126 | 4.8126 |
| (0.02, −0.019, −0.487) | 0.9347 | 0.9347 | 4.8148 | 4.8148 |
| (0.012, 0.047, 0.452) | 0.9344 | 0.9342 | 4.8164 | 4.8164 |
| (0.051, −0.038, 0.412) | 0.9293 | 0.9292 | 4.8250 | 4.8250 |
| (−0.004, 0.174, 0.018) | 0.9258 | 0.9260 | 4.8297 | 4.8297 |
| (0.02, 0.148, 0.013) | 0.9285 | 0.9282 | 4.8192 | 4.8193 |
| (0.012, 0.214, −0.048) | 0.9189 | 0.9204 | 4.8505 | 4.8507 |
| (0.051, 0.129, −0.088) | 0.9258 | 0.9256 | 4.8206 | 4.8210 |
| (−0.004, 0.174, 0.268) | 0.9247 | 0.9249 | 4.8471 | 4.8471 |
| (0.02, 0.148, 0.263) | 0.9270 | 0.9267 | 4.8375 | 4.8376 |
| (0.012, 0.214, 0.202) | 0.9184 | 0.9199 | 4.8640 | 4.8642 |
| (0.051, 0.129, 0.162) | 0.9248 | 0.9245 | 4.8326 | 4.8329 |
| (−0.004, 0.174, −0.232) | 0.9247 | 0.9250 | 4.8353 | 4.8354 |
| (0.02, 0.148, −0.237) | 0.9275 | 0.9272 | 4.8253 | 4.8254 |
| (0.012, 0.214, −0.298) | 0.9177 | 0.9191 | 4.8596 | 4.8597 |
| (0.051, 0.129, −0.338) | 0.9241 | 0.9239 | 4.8355 | 4.8357 |

Over all the bands, weighted by how near each level is to its edge, the root mean square miss is 0.5 meV. The series doesn't overshoot the calculated edges.

### Valleys and band edges

A valley is a minimum of a band's distance from the gap. Minima with a barrier of under 15 meV between them count as one valley, which is placed at a point of symmetry if it holds one, and its depth is that of its lowest point. These lie within 0.3 eV of their edge. Copies are those that symmetry makes, less any that are joined in that way, and more copies or bands hold more carriers at the same energy.

| Carriers | k | Depth (eV) | Copies | Bands |
| --- | --- | --- | --- | --- |
| holes | (0, 0, 0) | 0.000 | 1 | 1 |
| holes | (0, 0.5, 0) | 0.091 | 1 | 1 |
| holes | (0.5, 0, 0.5) | 0.217 | 1 | 1 |
| holes | (0.5, 0.5, 0) | 0.299 | 1 | 1 |
| electrons | (0, 0, 0) | 0.000 | 1 | 1 |

The highest valence band is 0.29 eV wide among the calculated points, and the lowest conduction band 0.34 eV.

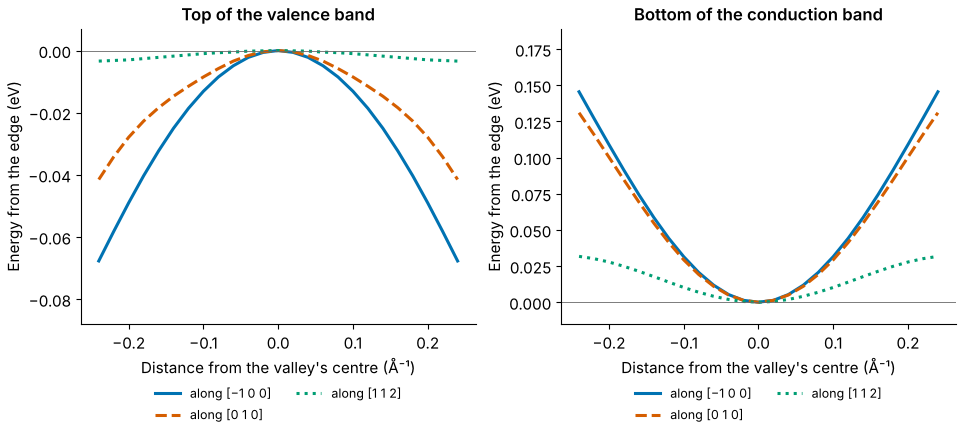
The interpolated bands of Mg2SbP3O12 (S4) near each edge, in r²SCAN, along the three principal axes of that side's conductivity. Thick lines are the band at the edge, and thin ones any of the next three that come into view. The two panels have their own scales.

The band at the holes' edge, in eV from that edge, through k = (0, 0, 0):

| Distance (Å⁻¹) | Along [−1 0 0] | Along [0 1 0] | Along [1 1 2] |
| --- | --- | --- | --- |
| −0.24 | −0.0677 | −0.0415 | −0.0034 |
| −0.22 | −0.0582 | −0.0342 | −0.0032 |
| −0.20 | −0.0490 | −0.0279 | −0.0030 |
| −0.18 | −0.0403 | −0.0227 | −0.0026 |
| −0.16 | −0.0323 | −0.0184 | −0.0022 |
| −0.14 | −0.0250 | −0.0147 | −0.0018 |
| −0.12 | −0.0186 | −0.0115 | −0.0014 |
| −0.10 | −0.0131 | −0.0085 | −0.0010 |
| −0.08 | −0.0085 | −0.0058 | −0.0007 |
| −0.06 | −0.0049 | −0.0034 | −0.0005 |
| −0.04 | −0.0022 | −0.0016 | −0.0002 |
| −0.02 | −0.0006 | −0.0004 | −0.0001 |
| 0.00 | 0.0000 | 0.0000 | 0.0000 |
| 0.02 | −0.0006 | −0.0004 | −0.0001 |
| 0.04 | −0.0022 | −0.0016 | −0.0002 |
| 0.06 | −0.0049 | −0.0034 | −0.0005 |
| 0.08 | −0.0085 | −0.0058 | −0.0007 |
| 0.10 | −0.0131 | −0.0085 | −0.0010 |
| 0.12 | −0.0186 | −0.0115 | −0.0014 |
| 0.14 | −0.0250 | −0.0147 | −0.0018 |
| 0.16 | −0.0323 | −0.0184 | −0.0022 |
| 0.18 | −0.0403 | −0.0227 | −0.0026 |
| 0.20 | −0.0490 | −0.0279 | −0.0030 |
| 0.22 | −0.0582 | −0.0342 | −0.0032 |
| 0.24 | −0.0677 | −0.0415 | −0.0034 |

Its rise is its mean move away from the gap at ±0.04 Å⁻¹, and a parabola has m/mₑ = 3.81 eV Å² × k² over that rise. These masses are the fitted series' at this one point, and the next section's average over all the warm carriers.

| Along | Rise (meV) | Mass (mₑ) |
| --- | --- | --- |
| [−1 0 0] | 2.20 | 2.8 |
| [0 1 0] | 1.60 | 3.8 |
| [1 1 2] | 0.20 | flat |

The band at the electrons' edge, in eV from that edge, through k = (0, 0, 0):

| Distance (Å⁻¹) | Along [−1 0 0] | Along [0 1 0] | Along [1 1 2] |
| --- | --- | --- | --- |
| −0.24 | 0.1455 | 0.1310 | 0.0317 |
| −0.22 | 0.1271 | 0.1159 | 0.0301 |
| −0.20 | 0.1090 | 0.1003 | 0.0278 |
| −0.18 | 0.0913 | 0.0846 | 0.0248 |
| −0.16 | 0.0744 | 0.0693 | 0.0214 |
| −0.14 | 0.0586 | 0.0547 | 0.0177 |
| −0.12 | 0.0442 | 0.0413 | 0.0139 |
| −0.10 | 0.0315 | 0.0293 | 0.0102 |
| −0.08 | 0.0206 | 0.0192 | 0.0069 |
| −0.06 | 0.0118 | 0.0110 | 0.0041 |
| −0.04 | 0.0053 | 0.0050 | 0.0019 |
| −0.02 | 0.0013 | 0.0013 | 0.0005 |
| 0.00 | 0.0000 | 0.0000 | 0.0000 |
| 0.02 | 0.0013 | 0.0013 | 0.0005 |
| 0.04 | 0.0053 | 0.0050 | 0.0019 |
| 0.06 | 0.0118 | 0.0110 | 0.0041 |
| 0.08 | 0.0206 | 0.0192 | 0.0069 |
| 0.10 | 0.0315 | 0.0293 | 0.0102 |
| 0.12 | 0.0442 | 0.0413 | 0.0139 |
| 0.14 | 0.0586 | 0.0547 | 0.0177 |
| 0.16 | 0.0744 | 0.0693 | 0.0214 |
| 0.18 | 0.0913 | 0.0846 | 0.0248 |
| 0.20 | 0.1090 | 0.1003 | 0.0278 |
| 0.22 | 0.1271 | 0.1159 | 0.0301 |
| 0.24 | 0.1455 | 0.1310 | 0.0317 |

Its rises and masses are found in the same way.

| Along | Rise (meV) | Mass (mₑ) |
| --- | --- | --- |
| [−1 0 0] | 5.30 | 1.2 |
| [0 1 0] | 5.00 | 1.2 |
| [1 1 2] | 1.90 | 3.2 |

### Effective masses

The mass that counts for conduction averages over every valley and band that the carriers occupy. With one time τ between collisions, σ = ne²τ/m, so the calculated σ/τ and n give the tensor 1/m without any knowledge of τ.

For holes at 300 K, BoltzTraP2 returned these densities and conductivities, with σ/τ in 10¹⁶ S/(m s):

| Fermi level into the band (eV) | Holes per cm³ | xx | xy | xz | yy | yz | zz |
| --- | --- | --- | --- | --- | --- | --- | --- |
| −0.270 | 1.01×10¹⁶ | 0.0086 | 0.0000 | 0.0000 | 0.0049 | 0.0000 | 0.0000 |
| −0.250 | 2.20×10¹⁶ | 0.0187 | 0.0001 | 0.0000 | 0.0106 | 0.0000 | 0.0000 |
| −0.230 | 4.77×10¹⁶ | 0.0405 | 0.0002 | 0.0000 | 0.0229 | 0.0000 | 0.0001 |
| −0.210 | 1.03×10¹⁷ | 0.0877 | 0.0004 | 0.0001 | 0.0497 | −0.0001 | 0.0002 |
| −0.190 | 2.24×10¹⁷ | 0.1901 | 0.0009 | 0.0001 | 0.1077 | −0.0002 | 0.0005 |
| −0.170 | 4.85×10¹⁷ | 0.4120 | 0.0020 | 0.0003 | 0.2334 | −0.0004 | 0.0011 |
| −0.150 | 1.05×10¹⁸ | 0.8924 | 0.0043 | 0.0006 | 0.5055 | −0.0008 | 0.0023 |
| −0.130 | 2.28×10¹⁸ | 1.9310 | 0.0094 | 0.0014 | 1.0939 | −0.0017 | 0.0050 |
| −0.110 | 4.92×10¹⁸ | 4.1703 | 0.0202 | 0.0029 | 2.3627 | −0.0037 | 0.0107 |
| −0.090 | 1.06×10¹⁹ | 8.9685 | 0.0434 | 0.0062 | 5.0822 | −0.0080 | 0.0227 |
| −0.070 | 2.26×10¹⁹ | 19.1161 | 0.0922 | 0.0131 | 10.8369 | −0.0169 | 0.0477 |
| −0.050 | 4.74×10¹⁹ | 40.0106 | 0.1915 | 0.0268 | 22.7010 | −0.0345 | 0.0965 |
| −0.030 | 9.64×10¹⁹ | 80.8655 | 0.3809 | 0.0516 | 45.9544 | −0.0665 | 0.1827 |

Between those rows, the 1.0×10¹⁷ holes per cm³ of a net doping of 10¹⁷ have this σ/τ, in the same unit:

```
    0.084892     0.000412     0.000060
    0.000412     0.048088    -0.000077
    0.000060    -0.000077     0.000219
```

Dividing by ne²/mₑ = 0.2818, also in that unit, gives 1/m in 1/mₑ:

```
    0.30126     0.00146     0.00021
    0.00146     0.17065    -0.00027
    0.00021    -0.00027     0.00078
```

Its principal masses are 3.3 along [1 0 0], 5.9 along [0 1 0] and over 30 along [1 1 2]. The conductivity mass of grains side by side is their harmonic mean, 6.35 mₑ. The Fermi level lies 0.211 eV from the edge, inside the gap, where one parabolic band of free electrons would hold 7.20×10¹⁵ per cm³. The density-of-states mass is therefore (1.00×10¹⁷/7.20×10¹⁵)^(2/3) = 5.78 mₑ.

With four different tenths of the k-points left out of the fit, though never the two at the edges, the conductivity mass is 6.326, 6.282, 6.394 and 6.309. Its largest change, 0.065 mₑ, is taken as the error from the sampling.

For electrons at 300 K, BoltzTraP2 returned these densities and conductivities, with σ/τ in 10¹⁶ S/(m s):

| Fermi level into the band (eV) | Electrons per cm³ | xx | xy | xz | yy | yz | zz |
| --- | --- | --- | --- | --- | --- | --- | --- |
| −0.230 | 1.01×10¹⁶ | 0.0195 | 0.0001 | 0.0000 | 0.0176 | 0.0000 | 0.0020 |
| −0.210 | 2.19×10¹⁶ | 0.0423 | 0.0002 | 0.0001 | 0.0382 | 0.0000 | 0.0043 |
| −0.190 | 4.75×10¹⁶ | 0.0916 | 0.0005 | 0.0001 | 0.0827 | 0.0000 | 0.0094 |
| −0.170 | 1.03×10¹⁷ | 0.1986 | 0.0010 | 0.0003 | 0.1793 | 0.0001 | 0.0203 |
| −0.150 | 2.23×10¹⁷ | 0.4302 | 0.0022 | 0.0006 | 0.3884 | 0.0002 | 0.0440 |
| −0.130 | 4.83×10¹⁷ | 0.9313 | 0.0047 | 0.0012 | 0.8409 | 0.0004 | 0.0952 |
| −0.110 | 1.04×10¹⁸ | 2.0131 | 0.0102 | 0.0026 | 1.8176 | 0.0009 | 0.2053 |
| −0.090 | 2.25×10¹⁸ | 4.3380 | 0.0219 | 0.0055 | 3.9160 | 0.0018 | 0.4404 |
| −0.070 | 4.83×10¹⁸ | 9.2853 | 0.0469 | 0.0118 | 8.3793 | 0.0038 | 0.9331 |
| −0.050 | 1.02×10¹⁹ | 19.6036 | 0.0991 | 0.0245 | 17.6786 | 0.0079 | 1.9288 |
| −0.030 | 2.11×10¹⁹ | 40.2966 | 0.2040 | 0.0490 | 36.2881 | 0.0151 | 3.7999 |
| −0.010 | 4.19×10¹⁹ | 79.0145 | 0.4006 | 0.0914 | 70.9548 | 0.0259 | 6.8810 |
| +0.010 | 7.79×10¹⁹ | 144.1710 | 0.7306 | 0.1541 | 128.7860 | 0.0365 | 10.9799 |

Between those rows, the 1.0×10¹⁷ electrons per cm³ of a net doping of 10¹⁷ have this σ/τ, in the same unit:

```
    0.1929     0.0010     0.0002
    0.0010     0.1742     0.0001
    0.0002     0.0001     0.0197
```

Dividing by ne²/mₑ = 0.2818, also in that unit, gives 1/m in 1/mₑ:

```
    0.685     0.003     0.001
    0.003     0.618     0.000
    0.001     0.000     0.070
```

Its principal masses are 1.5 along [1 0 0], 1.6 along [0 1 0] and 14 along [1 1 2]. The conductivity mass of grains side by side is their harmonic mean, 2.19 mₑ. The Fermi level lies 0.171 eV from the edge, inside the gap, where one parabolic band of free electrons would hold 3.40×10¹⁶ per cm³. The density-of-states mass is therefore (1.00×10¹⁷/3.40×10¹⁶)^(2/3) = 2.05 mₑ.

With four different tenths of the k-points left out of the fit, though never the two at the edges, the conductivity mass is 2.185, 2.184, 2.190 and 2.186. Its largest change, 0.0043 mₑ, is taken as the error from the sampling. BoltzTraP2's four fits and sums, for both carriers, took 21 s on 4 CPUs (AMD EPYC).

Hotter carriers reach further from the edge, where a band is no longer a parabola and other valleys begin:

| Carriers | T (K) | Lightest | Middle | Heaviest | Conductivity mass | Density-of-states mass |
| --- | --- | --- | --- | --- | --- | --- |
| holes | 300 | 3.32 | 5.86 | over 30 | 6.35 | 5.78 |
| holes | 600 | 4.36 | 8.05 | over 30 | 8.46 | 5.20 |
| holes | 900 | 6.15 | 11.4 | over 30 | 11.9 | 5.11 |
| electrons | 300 | 1.46 | 1.62 | 14.3 | 2.19 | 2.05 |
| electrons | 600 | 1.93 | 2.40 | over 30 | 3.12 | 2.14 |
| electrons | 900 | 2.64 | 3.67 | over 30 | 4.51 | 2.19 |

### The undoped crystal

A band holds carriers as N = 2(m kT/2πħ²)^(3/2) levels at its edge would, with m the density-of-states mass above. Heat then excites nᵢ = √(N_c N_v) exp(−E_g/2kT) of each kind. The gap is 3.841 + 3.256 = 7.097 eV, with the correction from the dielectric-dependent hybrid of r²SCAN, and is kept at its value for atoms at rest. Hybrids differ in how much exact exchange they mix in, and so in the gap. In the calculation of this polymorph's optics, HSE06 widens it by 5.013 − 3.824 = 1.189 eV. That would multiply nᵢ at 300 K by exp((3.256 − 1.189) eV/2kT), which is about 2.3×10¹⁷, and shows how uncertain nᵢ is.

| T (K) | N_c (per cm³) | N_v (per cm³) | E_g/2kT | nᵢ (per cm³) | Fermi level above the valence top (eV) |
| --- | --- | --- | --- | --- | --- |
| 300 | 7.39×10¹⁹ | 3.48×10²⁰ | 137.27 | 3.90×10⁻⁴⁰ | 3.569 |
| 600 | 2.22×10²⁰ | 8.41×10²⁰ | 68.63 | 6.74×10⁻¹⁰ | 3.583 |
| 900 | 4.24×10²⁰ | 1.50×10²¹ | 45.76 | 10.7 | 3.598 |

### The Hall effect

With one kind of carrier alone, a Hall measurement gives n/r in place of the carriers' density n. With one time between collisions, the factor r is 1 for a single parabolic band, and departs from it where bands are warped or where light and heavy carriers conduct together. The sums were taken on a mesh of 105×63×45. For each carrier, S is the sum of v²(−∂f/∂E) along an axis, in 1/mₑ, and A is that of the slopes times the band's curvature in the plane of two axes, in 1/mₑ². For a field along axis 3, r₃ = A₁₂/(S₁S₂), and likewise for the others. None is given where the carriers would have to move along an axis with a mass over 3, since they would hop. A time that changes with energy would raise r. The fit and these sums took 13 s on 16 CPUs (AMD EPYC).

For electrons, axes 1, 2 and 3 lie along [−1 0 0], [0 1 0] and [1 1 2].

| T (K) | Per cm³ | S₁ | S₂ | S₃ | A₂₃ | A₁₃ | A₁₂ | r₃ |
| --- | --- | --- | --- | --- | --- | --- | --- | --- |
| 300 | 10¹⁷ | 0.6848 | 0.6180 | 0.07008 | 0.05045 | 0.05460 | 0.4365 | 1.03 |
| 300 | 10¹⁹ | 0.6811 | 0.6139 | 0.06705 | 0.04809 | 0.05208 | 0.4315 | 1.03 |
| 300 | 10²⁰ | 0.6493 | 0.5777 | 0.04565 | 0.03171 | 0.03452 | 0.3893 | 1.04 |
| 600 | 10¹⁷ | 0.5172 | 0.4172 | 0.02675 | 0.01822 | 0.02004 | 0.2620 | 1.21 |
| 600 | 10¹⁹ | 0.5148 | 0.4142 | 0.02612 | 0.01775 | 0.01953 | 0.2595 | 1.22 |
| 600 | 10²⁰ | 0.4925 | 0.3875 | 0.02112 | 0.01406 | 0.01558 | 0.2368 | 1.24 |
| 900 | 10¹⁷ | 0.3788 | 0.2728 | 0.01347 | 0.008835 | 0.009868 | 0.1609 | 1.56 |
| 900 | 10¹⁹ | 0.3771 | 0.2709 | 0.01326 | 0.008682 | 0.009702 | 0.1595 | 1.56 |
| 900 | 10²⁰ | 0.3617 | 0.2542 | 0.01149 | 0.007419 | 0.008337 | 0.1474 | 1.60 |

### Limits

A mass's error bar is its largest change when a tenth of the k-points is left out of the fit. That covers the sampling alone, and not the functional or the model. Along [1 1 2] the electrons' mass is over 3, so their motion that way would be by hopping, and band transport's values along it aren't to be believed. No Boltzmann mobility is given for holes. The holes' conductivity mass is over 3 electron masses, so they would go only about an atomic spacing between collisions, and band transport doesn't describe them. No Boltzmann mobility is given for electrons. It would need the static permittivity and the elastic constants of this cell from DFT. Whether the crystal can be doped is a question for its defects.

## Thermoelectric transport in Mg2SbP3O12 (S4)

The bands are VASP's, in r²SCAN, with a Hubbard U where the polymorph has one.

The values are those of state S4, which stands for the polymorph. The bands, and any rates of scattering, are those of the calculation of the carriers.

### From the bands alone

The Seebeck coefficient S is the mean entropy that a carrier takes with it, over its charge. It depends on how the time between collisions changes with energy, and not on its size, so with few carriers, all of one kind, the bands nearly settle it. Rigid bands are filled to each doping. Two simple models show how much it hangs on the scattering: one time for all carriers, and a rate in proportion to the density of states, as sound waves give. σ/τ is the conductivity for each second of that one time. A mean S is tr(σS)/tr σ, in which each direction counts by its conductivity, so off-diagonal terms can put it outside the three entries shown. The second model's rate can turn the sign of S, which is that model's doing and no prediction. Where heat excites about as many carriers as the doping gives, electrons and holes cancel in S, which then hangs on the gap and on the ratio of their times.

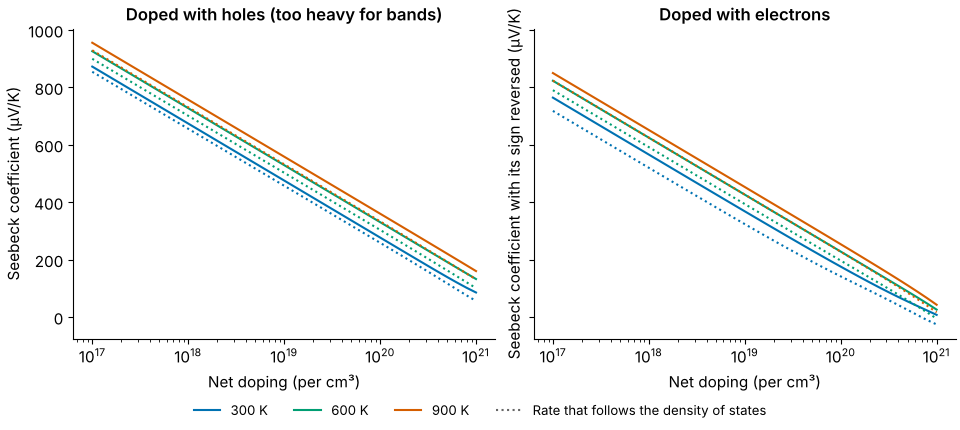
The Seebeck coefficient of Mg2SbP3O12 (S4) from its bands alone, for grains side by side. Solid lines give every carrier the same time between collisions, and dotted ones a rate of scattering in proportion to the density of states. Where the carriers are too heavy for bands, the values are only formal.

With holes, which are too heavy for band transport, so that these are formal values, BoltzTraP2's sums give the following, with S in μV/K:

| T (K) | Net doping per cm³ | Fermi level into the band (eV) | S xx | S yy | S zz | Mean S | Mean S in the second model | σ/τ (S/(m s)) |
| --- | --- | --- | --- | --- | --- | --- | --- | --- |
| 300 | 10¹⁷ | −0.211 | +873 | +872 | +810 | +872 | +854 | 4.44×10¹⁴ |
| 300 | 3×10¹⁷ | −0.182 | +779 | +777 | +715 | +778 | +760 | 1.33×10¹⁵ |
| 300 | 10¹⁸ | −0.151 | +675 | +673 | +612 | +674 | +656 | 4.44×10¹⁵ |
| 300 | 3×10¹⁸ | −0.123 | +580 | +579 | +517 | +579 | +561 | 1.33×10¹⁶ |
| 300 | 10¹⁹ | −0.091 | +476 | +475 | +414 | +476 | +457 | 4.44×10¹⁶ |
| 300 | 3×10¹⁹ | −0.062 | +382 | +380 | +321 | +381 | +363 | 1.33×10¹⁷ |
| 300 | 10²⁰ | −0.029 | +278 | +276 | +223 | +277 | +259 | 4.39×10¹⁷ |
| 300 | 3×10²⁰ | +0.007 | +184 | +179 | +153 | +183 | +163 | 1.28×10¹⁸ |
| 300 | 10²¹ | +0.063 | +90 | +76 | +205 | +86 | +56 | 3.74×10¹⁸ |
| 600 | 10¹⁷ | −0.467 | +927 | +922 | +1122 | +926 | +900 | 3.33×10¹⁴ |
| 600 | 3×10¹⁷ | −0.410 | +833 | +827 | +1027 | +831 | +805 | 9.99×10¹⁴ |
| 600 | 10¹⁸ | −0.348 | +729 | +724 | +924 | +728 | +701 | 3.33×10¹⁵ |
| 600 | 3×10¹⁸ | −0.291 | +634 | +629 | +829 | +633 | +607 | 9.98×10¹⁵ |
| 600 | 10¹⁹ | −0.229 | +531 | +525 | +726 | +529 | +503 | 3.32×10¹⁶ |
| 600 | 3×10¹⁹ | −0.172 | +436 | +430 | +633 | +435 | +408 | 9.94×10¹⁶ |
| 600 | 10²⁰ | −0.108 | +332 | +326 | +534 | +331 | +304 | 3.27×10¹⁷ |
| 600 | 3×10²⁰ | −0.046 | +237 | +231 | +450 | +236 | +208 | 9.49×10¹⁷ |
| 600 | 10²¹ | +0.034 | +133 | +128 | +363 | +132 | +101 | 2.77×10¹⁸ |
| 900 | 10¹⁷ | −0.746 | +953 | +956 | +1157 | +956 | +929 | 2.37×10¹⁴ |
| 900 | 3×10¹⁷ | −0.661 | +859 | +861 | +1062 | +861 | +835 | 7.10×10¹⁴ |
| 900 | 10¹⁸ | −0.567 | +755 | +757 | +959 | +757 | +731 | 2.37×10¹⁵ |
| 900 | 3×10¹⁸ | −0.482 | +660 | +663 | +864 | +663 | +636 | 7.10×10¹⁵ |
| 900 | 10¹⁹ | −0.389 | +556 | +559 | +760 | +559 | +532 | 2.36×10¹⁶ |
| 900 | 3×10¹⁹ | −0.303 | +462 | +464 | +665 | +464 | +438 | 7.06×10¹⁶ |
| 900 | 10²⁰ | −0.208 | +358 | +360 | +561 | +360 | +333 | 2.33×10¹⁷ |
| 900 | 3×10²⁰ | −0.119 | +262 | +266 | +466 | +265 | +238 | 6.75×10¹⁷ |
| 900 | 10²¹ | −0.013 | +156 | +162 | +357 | +160 | +131 | 2.00×10¹⁸ |

With four different tenths of the k-points left out of the fit, the mean S at 300 K and 10¹⁹ holes per cm³ is +475.1, +474.5, +477.7 and +475.8.

With electrons, BoltzTraP2's sums give the following, with S in μV/K:

| T (K) | Net doping per cm³ | Fermi level into the band (eV) | S xx | S yy | S zz | Mean S | Mean S in the second model | σ/τ (S/(m s)) |
| --- | --- | --- | --- | --- | --- | --- | --- | --- |
| 300 | 10¹⁷ | −0.171 | −772 | −765 | −690 | −764 | −718 | 1.29×10¹⁵ |
| 300 | 3×10¹⁷ | −0.142 | −677 | −670 | −595 | −670 | −624 | 3.87×10¹⁵ |
| 300 | 10¹⁸ | −0.111 | −573 | −566 | −491 | −566 | −520 | 1.29×10¹⁶ |
| 300 | 3×10¹⁸ | −0.082 | −479 | −472 | −397 | −471 | −426 | 3.86×10¹⁶ |
| 300 | 10¹⁹ | −0.051 | −375 | −369 | −293 | −368 | −324 | 1.28×10¹⁷ |
| 300 | 3×10¹⁹ | −0.020 | −282 | −275 | −198 | −275 | −234 | 3.78×10¹⁷ |
| 300 | 10²⁰ | +0.019 | −183 | −174 | −94 | −176 | −142 | 1.19×10¹⁸ |
| 300 | 3×10²⁰ | +0.069 | −99 | −84 | −4 | −90 | −63 | 3.10×10¹⁸ |
| 300 | 10²¹ | +0.163 | −27 | +25 | +77 | −8 | +26 | 5.77×10¹⁸ |
| 600 | 10¹⁷ | −0.398 | −835 | −813 | −751 | −823 | −790 | 9.03×10¹⁴ |
| 600 | 3×10¹⁷ | −0.342 | −740 | −719 | −656 | −728 | −696 | 2.71×10¹⁵ |
| 600 | 10¹⁸ | −0.279 | −636 | −615 | −552 | −625 | −592 | 9.02×10¹⁵ |
| 600 | 3×10¹⁸ | −0.222 | −542 | −520 | −458 | −530 | −497 | 2.70×10¹⁶ |
| 600 | 10¹⁹ | −0.160 | −438 | −416 | −354 | −426 | −394 | 8.97×10¹⁶ |
| 600 | 3×10¹⁹ | −0.101 | −344 | −321 | −259 | −332 | −299 | 2.66×10¹⁷ |
| 600 | 10²⁰ | −0.034 | −240 | −216 | −153 | −228 | −197 | 8.46×10¹⁷ |
| 600 | 3×10²⁰ | +0.038 | −147 | −118 | −54 | −133 | −103 | 2.22×10¹⁸ |
| 600 | 10²¹ | +0.147 | −44 | +5 | +63 | −26 | +5 | 4.46×10¹⁸ |
| 900 | 10¹⁷ | −0.648 | −862 | −836 | −788 | −850 | −824 | 6.25×10¹⁴ |
| 900 | 3×10¹⁷ | −0.562 | −767 | −742 | −693 | −755 | −729 | 1.87×10¹⁵ |
| 900 | 10¹⁸ | −0.469 | −664 | −638 | −590 | −652 | −625 | 6.24×10¹⁵ |
| 900 | 3×10¹⁸ | −0.384 | −569 | −543 | −495 | −557 | −531 | 1.87×10¹⁶ |
| 900 | 10¹⁹ | −0.290 | −465 | −439 | −391 | −453 | −427 | 6.21×10¹⁶ |
| 900 | 3×10¹⁹ | −0.204 | −370 | −344 | −296 | −358 | −332 | 1.84×10¹⁷ |
| 900 | 10²⁰ | −0.106 | −266 | −239 | −191 | −254 | −228 | 5.89×10¹⁷ |
| 900 | 3×10²⁰ | −0.009 | −170 | −140 | −91 | −157 | −131 | 1.57×10¹⁸ |
| 900 | 10²¹ | +0.124 | −58 | −17 | +30 | −43 | −16 | 3.38×10¹⁸ |

With four different tenths of the k-points left out of the fit, the mean S at 300 K and 10¹⁹ electrons per cm³ is −368.3, −367.9, −368.5 and −368.3.

### Limits

The error bar on a Seebeck coefficient from the bands alone is its largest change when a tenth of the k-points is left out of the fit. That covers the sampling alone, and not the functional or the model. Along [1 1 2] the electrons' mass is over 3, so their motion that way would be by hopping, and band transport's values along it aren't to be believed. No power factor is given for holes. The holes' conductivity mass is over 3 electron masses, so they would go only about an atomic spacing between collisions, and band transport doesn't describe them. No power factor is given for electrons. It would need the static permittivity and the elastic constants of this cell from DFT. The holes are so heavy that they may hop, and the Seebeck coefficient of a band then doesn't apply. The bands are taken as rigid, and as they are at 0 K. Whether the crystal can be doped so far, or survives these temperatures, isn't decided here.
